# Simulated properties of CeV3SbF20, polymorph S6

The nominal charges in CeV3SbF20 are Ce +3, V +4, Sb +5 and F -1. A structure search gave the polymorphs and their orderings their names. “The learned potential” is the interatomic potential of that search. Our DFT code, like VASP, is a plane-wave DFT code. r²SCAN+EpsX is a hybrid whose share of exact exchange is set by the crystal's calculated ε∞. These logs supplement a report on the compound, whose other calculations supply the inputs that aren't derived here.

S6, an ordered state, as partly relaxed in r²SCAN+rVV10 with no U, in fractional coordinates:
Pc; a 8.465, b 5.316, c 15.709, α 90.0, β 106.0, γ 90.0
Ce 2a 0.060 0.252 0.578
V 2a 0.278 0.233 0.948
V 2a 0.247 0.737 0.780
V 2a 0.823 0.248 0.889
Sb 2a 0.683 0.390 0.649
F 2a 0.176 0.923 0.675
F 2a 0.056 0.747 0.800
F 2a 0.588 0.334 0.528
F 2a 0.587 0.700 0.655
F 2a 0.904 0.447 0.453
F 2a 0.052 0.245 0.883
F 2a 0.794 0.974 0.828
F 2a 0.832 0.112 0.652
F 2a 0.521 0.205 0.682
F 2a 0.309 0.533 0.891
F 2a 0.215 0.062 0.499
F 2a 0.868 0.558 0.622
F 2a 0.226 0.575 0.536
F 2a 0.296 0.052 0.846
F 2a 0.632 0.336 0.893
F 2a 0.795 0.434 0.775
F 2a 0.478 0.168 0.998
F 2a 0.198 0.443 0.712
F 2a 0.453 0.730 0.786
F 2a 0.889 0.070 0.995
Ce has 8 F at 2.28–2.62 Å; V has 6 F at 1.70–2.00 Å; Sb has 6 F at 1.85–1.96 Å.
By those neighbours, no two Ce share an anion; the V polyhedra share corners with one another and form chains; no two Sb share an anion. All the bonds between cations and anions together form sheets.

A calculation below may use another cell or other axes, or relax the structure again.

## Magnetism of CeV3SbF20, polymorph S6

These runs look for the magnetic ground state. They fix a Hubbard U, try several fillings of the open shells, and go on to compare spin orders where there are any to compare.

Starting structure, polymorph S6, from a relaxation in r²SCAN+rVV10 that didn't meet its tolerances
atoms  volume (Å³ an atom)
50     13.587

Our DFT code, linear response in r²SCAN+U, polymorph S6, in a first state, with U in = Ce 4.0 eV, V 4.0 eV, cell repeated 1×1×1
Crystal: 50 atoms, lattice volume = 679.325 Å³
V (atom 40 and its equivalents): n₀ = 2.8025, χ₀ = -0.3102 eV⁻¹, χ = -0.1186 eV⁻¹, U = 5.210 eV
V (atom 41 and its equivalents): n₀ = 2.8367, χ₀ = -0.3074 eV⁻¹, χ = -0.1175 eV⁻¹, U = 5.256 eV
V (atom 42 and its equivalents): n₀ = 2.8380, χ₀ = -0.3071 eV⁻¹, χ = -0.1177 eV⁻¹, U = 5.238 eV
V (atom 43 and its equivalents): n₀ = 2.8025, χ₀ = -0.3102 eV⁻¹, χ = -0.1186 eV⁻¹, U = 5.209 eV
V (atom 44 and its equivalents): n₀ = 2.8367, χ₀ = -0.3074 eV⁻¹, χ = -0.1175 eV⁻¹, U = 5.256 eV
V (atom 45 and its equivalents): n₀ = 2.8380, χ₀ = -0.3071 eV⁻¹, χ = -0.1177 eV⁻¹, U = 5.238 eV
Ce (atom 48 and its equivalents): n₀ = 1.1304, χ₀ = -0.0275 eV⁻¹, χ = -0.0248 eV⁻¹, U = 3.973 eV
Ce (atom 49 and its equivalents): n₀ = 1.1304, χ₀ = -0.0275 eV⁻¹, χ = -0.0248 eV⁻¹, U = 3.973 eV

Our DFT code, linear response in r²SCAN+U, polymorph S6, in the lowest state of the search below, with U in = Ce 3.97 eV, V 5.23 eV, cell repeated 1×1×1
Crystal: 50 atoms, lattice volume = 679.325 Å³
V (atom 40 and its equivalents): n₀ = 2.7584, χ₀ = -0.2997 eV⁻¹, χ = -0.1170 eV⁻¹, U = 5.213 eV
V (atom 41 and its equivalents): n₀ = 2.7939, χ₀ = -0.2981 eV⁻¹, χ = -0.1161 eV⁻¹, U = 5.257 eV
V (atom 42 and its equivalents): n₀ = 2.7953, χ₀ = -0.2974 eV⁻¹, χ = -0.1162 eV⁻¹, U = 5.241 eV
V (atom 43 and its equivalents): n₀ = 2.7584, χ₀ = -0.2997 eV⁻¹, χ = -0.1170 eV⁻¹, U = 5.213 eV
V (atom 44 and its equivalents): n₀ = 2.7939, χ₀ = -0.2981 eV⁻¹, χ = -0.1161 eV⁻¹, U = 5.257 eV
V (atom 45 and its equivalents): n₀ = 2.7953, χ₀ = -0.2974 eV⁻¹, χ = -0.1162 eV⁻¹, U = 5.240 eV
Ce (atom 48 and its equivalents): n₀ = 1.1307, χ₀ = -0.0273 eV⁻¹, χ = -0.0246 eV⁻¹, U = 3.939 eV
Ce (atom 49 and its equivalents): n₀ = 1.1307, χ₀ = -0.0273 eV⁻¹, χ = -0.0246 eV⁻¹, U = 3.939 eV

U by element, polymorph S6. The U used comes from the state before the last search, as the mean over that element's sites, and the last column is how far it moves when recalculated in that search's lowest state
element  U used (eV)  from             change (eV)
Ce       3.97         linear response  -0.03
V        5.23         linear response  0.01

Occupation-matrix control in r²SCAN+U, polymorph S6, V with 1 electrons: 5 of 5 starts converged (the shell has 5 high-spin fillings), and the lowest 5 are listed
start            above lowest (eV an ion)  gap (eV)  moments (μB)
↑ xz, ↓ none     0.0000                    1.55      V |m| 0.77 to 0.79 Ce +0.93,+0.93
↑ yz, ↓ none     0.0000                    1.55      V |m| 0.77 to 0.79 Ce +0.93,+0.93
↑ x2-y2, ↓ none  0.0000                    1.55      V |m| 0.77 to 0.79 Ce +0.93,+0.93
↑ z2, ↓ none     0.0000                    1.55      V |m| 0.77 to 0.79 Ce +0.93,+0.93
↑ xy, ↓ none     0.2150                    1.61      V |m| 0.75 to 0.79 Ce +0.93,+0.93

Occupation-matrix control in r²SCAN+U, polymorph S6, Ce with 1 electrons: 11 of 11 starts converged (its two orbital bases give 11 distinct high-spin fillings), and the lowest 10 are listed.

start                above lowest (eV an ion)  gap (eV)  moments (μB)
↑ xz2, ↓ none        0.0000                    1.55      V |m| 0.77 to 0.79 Ce +0.93,+0.93
↑ x(y2-z2), ↓ none   0.0000                    1.55      V |m| 0.77 to 0.79 Ce +0.93,+0.93
↑ yz2, ↓ none        0.0000                    1.55      V |m| 0.77 to 0.79 Ce +0.93,+0.93
↑ y(3x2-y2), ↓ none  0.0000                    1.55      V |m| 0.77 to 0.79 Ce +0.93,+0.93
↑ x3, ↓ none         0.0000                    1.55      V |m| 0.77 to 0.79 Ce +0.93,+0.93
↑ y(z2-x2), ↓ none   0.0359                    1.51      V |m| 0.77 to 0.79 Ce +0.93,+0.93
↑ z(x2-y2), ↓ none   0.0492                    1.48      V |m| 0.77 to 0.79 Ce +0.93,+0.93
↑ z3, ↓ none         0.1817                    1.19      V |m| 0.77 to 0.79 Ce +0.93,+0.93
↑ y3, ↓ none         0.1872                    1.18      V |m| 0.77 to 0.79 Ce +0.93,+0.93
↑ xyz, ↓ none        0.1931                    1.24      V |m| 0.77 to 0.79 Ce +0.94,+0.94

U-ramping in r²SCAN+U, polymorph S6
share of U  E (eV)        gap (eV)
0           -76111.7052   0.091
0.1         -76109.16813  0.118
0.2         -76106.66772  0.146
0.4         -76101.77211  0.24
0.6         -76097.00684  0.555
0.8         -76092.34304  1.041
1           -76087.76973  1.554

The routes to the ground state at that U, polymorph S6. Each is named for its start, which the run is free to leave. The fillings tried have the nominal charge's count of electrons, or one within an electron of it. Where none of them beat the state that the search began with, an element's lowest filling is that state's
route                          E (eV)        gap (eV)  moments (μB)
lowest of all                  -76087.77094  1.555     V +0.77,+0.79,+0.77,+0.77,+0.79,+0.77 Ce +0.93,+0.93
each element's lowest filling  -76087.77086  1.555     V +0.77,+0.79,+0.77,+0.77,+0.79,+0.77 Ce +0.93,+0.93
Our code's search              -76087.77061  1.557     V +0.77,+0.79,+0.77,+0.77,+0.79,+0.77 Ce +0.93,+0.93
U-ramping                      -76087.76973  1.554     V +0.77,+0.79,+0.77,+0.77,+0.79,+0.77 Ce +0.93,+0.93

Unlike fillings after relaxation of the cell and atoms in r²SCAN+U+D4, polymorph S6. The spin orders are calculated on filling 2
state      atoms  volume (Å³ an atom)  space group  E (eV)        gap (eV)  moments (μB)
filling 1  50     14.188               Pc           -76090.23799  2.112     V +0.77,+0.79,+0.78,+0.77,+0.79,+0.78 Ce +0.94,+0.94
filling 2  50     14.189               Pc           -76090.23814  2.112     V +0.77,+0.79,+0.78,+0.77,+0.79,+0.78 Ce +0.94,+0.94
filling 3  50     14.189               Pc           -76090.23814  2.112     V +0.77,+0.79,+0.78,+0.77,+0.79,+0.78 Ce +0.94,+0.94

The primitive cell to which the supercells and wavevectors below refer, and its spins, polymorph S6
a =   0.0015  -5.3806   0.0011  (Å; length 5.381)
b =  -8.6623   0.0024  -0.0597  (Å; length 8.662)
c =  -4.3277   0.0043 -15.2513  (Å; length 15.853)
element  fractional position   moment (μB)
V        0.7681 0.3265 0.9470  +0.77
V        0.2639 0.4656 0.7795  +0.79
V        0.7495 0.9367 0.8891  +0.78
V        0.2316 0.8264 0.4470  +0.77
V        0.7357 0.9658 0.2794  +0.79
V        0.2489 0.4366 0.3890  +0.78
Ce       0.7484 0.4769 0.5782  +0.94
Ce       0.2509 0.9770 0.0782  +0.94

The order that is called the lowest from here on, polymorph S6
udududdu in 100/010/001

Our DFT code, HSE06, polymorph S6, the lowest order, run in supercell 101/011/002
Crystal: 100 atoms, lattice volume = 1418.878 Å³
Magnetization: 0.0000 μB (412.0000 up, 412.0000 down)
Absolute magnetization: 17.8247 μB (∫|ρ↑−ρ↓|, with the PAW one-centre terms)
E sigma→0 (E₀):  -151931.425075 eV

Our DFT code, HSE06, polymorph S6, a rival (duududduuddududd in 101/011/002), run in supercell 101/011/002
Crystal: 100 atoms, lattice volume = 1418.878 Å³
Magnetization: -2.0000 μB (411.0000 up, 413.0000 down)
Absolute magnetization: 17.8704 μB (∫|ρ↑−ρ↓|, with the PAW one-centre terms)
E sigma→0 (E₀):  -151931.420549 eV

That rival above the lowest order, polymorph S6. It is the closest among the orders that fit one supercell with the lowest, kept their moments before the hybrid and differ from it in the fitted pairs' alignments. The hybrid's difference is rounded to a hundredth of a meV
functional  meV a primitive cell
r²SCAN+U    0.561
HSE06       2.260

No Monte Carlo for polymorph S6, as the fit doesn't determine the couplings: it misses an order that is left out by over two fifths of the rms energy
range of the orders' energies, a spin, over k_B (K): 10.9

The lowest order after its own relaxation in r²SCAN+U+D4, polymorph S6
state         atoms  volume (Å³ an atom)  space group  E (eV)        gap (eV)  moments (μB)
lowest order  50     14.178               Pc           -76090.24256  2.119     V +0.77,-0.79,+0.78,-0.77,+0.79,-0.78 Ce -0.94,+0.94



Our DFT code, the run with spin–orbit coupling, polymorph S6. Fully relativistic potentials give this energy a zero of its own.
r²SCAN+U gives a shell that isn't half full too little orbital moment, in an f shell by several times, so its orbital and total moments here are unreliable
Magnetization: |M| = 0.0010 μB,  M = (+0.0000, +0.0010, -0.0001) μB
E sigma→0 (E₀):  -76030.100147 eV
--- Hubbard shell moments (per corrected site; Tr N in electrons; μ in μ_B) ---
  shell 0 (V): Tr N=2.7566  μ_S=(+1.0339, +0.0001, -0.0001)  μ_L=(-0.0217, -0.0033, +0.0018)  μ=(+1.0121, -0.0032, +0.0017)
  shell 1 (V): Tr N=2.7838  μ_S=(-1.0616, +0.0001, +0.0000)  μ_L=(+0.0238, +0.0006, +0.0004)  μ=(-1.0378, +0.0006, +0.0004)
  shell 2 (V): Tr N=2.7858  μ_S=(+1.0322, +0.0001, -0.0000)  μ_L=(-0.0159, -0.0120, +0.0051)  μ=(+1.0163, -0.0119, +0.0050)
  shell 3 (V): Tr N=2.7567  μ_S=(-1.0340, +0.0001, +0.0001)  μ_L=(+0.0217, -0.0033, -0.0018)  μ=(-1.0123, -0.0032, -0.0017)
  shell 4 (V): Tr N=2.7838  μ_S=(+1.0616, +0.0001, -0.0000)  μ_L=(-0.0238, +0.0006, -0.0004)  μ=(+1.0378, +0.0007, -0.0004)
  (the other shells' lines are left out)

Our DFT code, high-frequency dielectric tensor by linear response in HSE06, polymorph S6, and the hybrid's share of exact exchange
  2.325    0.000   -0.008
  0.000    2.285   -0.000
 -0.008   -0.000    2.315
3 / trace = 3 / 6.925 = 0.433

On the structure relaxed in r2SCAN+EpsX+D4, polymorph S6 (50 atoms, Pc, 13.895 Å³ an atom). The gaps are between the points of a coarse k-mesh, and so are upper limits
method and order                E (eV)        gap (eV)  net moment (μB)  moments (μB)
r2SCAN+EpsX+D4, lowest order    -76067.79685  6.065     0.0              V +0.74,-0.76,+0.74,-0.74,+0.76,-0.74 Ce -0.95,+0.95
r2SCAN+EpsX+D4, parallel spins  -76067.78485  6.056     8.0              V +0.74,+0.76,+0.74,+0.74,+0.76,+0.74 Ce +0.95,+0.95
HSE06+D4, lowest order          -75970.10806  2.267     0.0              V +0.71,-0.73,+0.71,-0.71,+0.73,-0.71 Ce -0.94,+0.94

The lowest order's own cell after that relaxation, and its moments over 0.3 μB, polymorph S6
a =   0.0001  -5.3435   0.0001  (Å; length 5.344)
b =  -8.6470   0.0001  -0.0888  (Å; length 8.647)
c =  -4.3726   0.0003 -15.0810  (Å; length 15.702)
element  fractional position   moment (μB)
V        0.7666 0.3244 0.9466  +0.74
V        0.2639 0.4637 0.7790  -0.76
V        0.7509 0.9390 0.8892  +0.74
V        0.2326 0.8244 0.4466  -0.74
V        0.7354 0.9637 0.2790  +0.76
V        0.2483 0.4390 0.3892  -0.74
Ce       0.7486 0.4756 0.5779  -0.95
Ce       0.2507 0.9756 0.0779  +0.95

### Limits

An order is the lowest only among the collinear ones that were tried, and on the one state of the open shells that they started from. Any temperature is for classical spins with fitted couplings. For an open f shell that isn't half filled, those leave out the shell's large anisotropy, and the temperature is no prediction.

## Charges and bonding of CeV3SbF20 in polymorph S6

It is one ordered structure, in space group Pc.

Bader's analysis divides space at the surfaces across which the electron density has no gradient, so that each nucleus has a basin. The basins were found in the density of all electrons, rebuilt from the projector-augmented waves, with the weights of Yu and Trinkle in critic2. The smooth valence density was then added up in them, since a grid can't resolve the cusps at the nuclei.

The cell has 50 atoms, and these vectors in Å, which fix the axes x, y and z and all fractional coordinates: a₁ = (0.0000, -5.3158, 0.0000); a₂ = (-8.4647, 0.0000, 0.0000); a₃ = (-4.1250, 0.0000, -15.0972). The density is that of r²SCAN+rVV10 in VASP at 600 eV, on a 3×2×1 mesh of k-points, and is tabulated on a grid of 80×128×240 points. A Hubbard U − J of 3.7 eV on the d shell of V and 3.5 eV on the f shell of Ce is added, as calculated in VASP for this composition (for V chosen within the range tried to match HSE06's gap; for Ce chosen within the range tried to match HSE06's moment), and the structure is kept as it was relaxed, without a U and with the relaxation's own spins. The spins are in the lowest collinear order that was found for a cell of 50 atoms, with opposed sublattices.

```
       N       E                     dE             d eps       ncg     rms          rms(c)
DAV:   1    -0.463703810432E+03   -0.46370E+03   -0.70427E-03  7260   0.567E-01    0.479E-02
DAV:   2    -0.463703915861E+03   -0.10543E-03   -0.10195E-03  5799   0.199E-01    0.491E-02
DAV:   3    -0.463703927454E+03   -0.11593E-04   -0.12449E-04  3603   0.102E-01    0.491E-02
DAV:   4    -0.463703932714E+03   -0.52597E-05   -0.51847E-05  3441   0.794E-02    0.498E-02
DAV:   5    -0.463703935583E+03   -0.28697E-05   -0.24461E-05  3207   0.691E-02
   1 F= -.46370394E+03 E0= -.46370394E+03  d E =-.480812E-53  mag=     0.0000
```

This is critic2's table, with the atoms in order of atomic number. Volumes are in bohr³, each of 0.14818 Å³. The last column has the valence electrons in each basin, and the columns cp, ncp and mult, which label the sites, aren't used. Nor are Pop and Lap, the sums of the whole density and its Laplacian, which the cusps spoil.

```
* Integrated atomic properties
# Integrable properties 1 to 4
# Id   cp   ncp   Name  Z   mult     Volume            Pop             Lap          electrons
  1    1    1      F    9   --   1.00846961E+02  9.83019569E+00  3.26485237E-02  7.71933504E+00
  2    2    2      F    9   --   9.78861275E+01  9.61906495E+00 -3.56402143E-01  7.58220293E+00
  3    3    3      F    9   --   1.12802429E+02  9.63877714E+00 -4.31311680E-01  7.67777344E+00
  4    4    4      F    9   --   1.02092032E+02  9.66249486E+00  4.34678219E-01  7.65780056E+00
  5    5    5      F    9   --   9.48387769E+01  9.71012050E+00  1.56711203E-01  7.72957462E+00
  6    6    6      F    9   --   8.48424528E+01  9.65928760E+00  5.12312250E-01  7.70221137E+00
  7    7    7      F    9   --   1.05188680E+02  9.54286996E+00 -1.90550349E-01  7.55744863E+00
  8    8    8      F    9   --   1.01766330E+02  9.72407244E+00 -7.37757121E-02  7.70887083E+00
  9    9    9      F    9   --   1.17286807E+02  9.60347856E+00  9.64219055E-02  7.67290388E+00
  10   10   10     F    9   --   8.70366772E+01  9.62455431E+00 -6.49691376E-01  7.68844988E+00
  11   11   11     F    9   --   9.55793459E+01  9.70875865E+00  2.41366278E-01  7.71662899E+00
  12   12   12     F    9   --   9.54718899E+01  9.65850717E+00 -8.65459577E-02  7.72201797E+00
  13   13   13     F    9   --   9.86025186E+01  9.74402319E+00 -3.82843340E-01  7.70633419E+00
  14   14   14     F    9   --   9.18155460E+01  9.69616550E+00  7.26995557E-02  7.69519394E+00
  15   15   15     F    9   --   1.05954310E+02  9.54612005E+00  4.63817546E-01  7.54378193E+00
  16   16   16     F    9   --   8.68125243E+01  9.68891411E+00 -1.39657740E+00  7.70907236E+00
  17   17   5      F    9   --   9.48387250E+01  9.71007568E+00  1.59252700E-01  7.72958700E+00
  18   18   17     F    9   --   9.76197180E+01  9.43243971E+00  3.84955223E-03  7.51030240E+00
  19   19   18     F    9   --   9.92197115E+01  9.67702336E+00 -1.32163983E-01  7.71904000E+00
  20   20   19     F    9   --   1.10874478E+02  9.49486496E+00 -3.34950721E+00  7.55286606E+00
  21   21   19     F    9   --   1.10875038E+02  9.49487637E+00 -3.34990040E+00  7.55288555E+00
  22   22   2      F    9   --   9.78859095E+01  9.61909908E+00 -3.56501642E-01  7.58221711E+00
  23   23   3      F    9   --   1.12799070E+02  9.63878231E+00 -4.30821535E-01  7.67776098E+00
  24   24   9      F    9   --   1.17284679E+02  9.60346355E+00  9.69871041E-02  7.67289929E+00
  25   25   20     F    9   --   9.96657481E+01  9.65448944E+00 -1.51819444E-02  7.70785694E+00
  26   26   6      F    9   --   8.48424689E+01  9.65929324E+00  5.12371242E-01  7.70222445E+00
  27   27   20     F    9   --   9.96673859E+01  9.65450183E+00 -1.75964593E-02  7.70785572E+00
  28   28   12     F    9   --   9.54751694E+01  9.65851425E+00 -8.65257683E-02  7.72201780E+00
  29   29   4      F    9   --   1.02092507E+02  9.66247531E+00  4.34757446E-01  7.65779277E+00
  30   30   10     F    9   --   8.70365192E+01  9.62453928E+00 -6.49128211E-01  7.68845587E+00
  31   31   1      F    9   --   1.00846848E+02  9.83019154E+00  3.10378683E-02  7.71934160E+00
  32   32   8      F    9   --   1.01764775E+02  9.72407090E+00 -7.30577901E-02  7.70885558E+00
  33   33   13     F    9   --   9.85989395E+01  9.74402566E+00 -3.83555559E-01  7.70632737E+00
  34   34   18     F    9   --   9.92205668E+01  9.67704251E+00 -1.31550513E-01  7.71905999E+00
  35   35   15     F    9   --   1.05954266E+02  9.54621850E+00  4.64388610E-01  7.54378322E+00
  36   36   16     F    9   --   8.68113131E+01  9.68893371E+00 -1.39649280E+00  7.70905595E+00
  37   37   7      F    9   --   1.05185995E+02  9.54286222E+00 -1.91112410E-01  7.55748287E+00
  38   38   17     F    9   --   9.76190099E+01  9.43254418E+00  3.81618352E-03  7.51030975E+00
  39   39   14     F    9   --   9.18161345E+01  9.69615867E+00  7.28018956E-02  7.69519554E+00
  40   40   11     F    9   --   9.55814918E+01  9.70876133E+00  2.41556311E-01  7.71660509E+00
  41   41   21     V    23  --   4.43859703E+01  1.95275739E+01 -1.13704273E-01  1.04868030E+01
  42   42   22     V    23  --   4.43899621E+01  2.23342855E+01  3.65377526E+00  1.05033185E+01
  43   43   23     V    23  --   4.49401470E+01  2.02394819E+01 -7.83267208E-01  1.05151450E+01
  44   44   21     V    23  --   4.43862824E+01  1.95275421E+01 -1.13684045E-01  1.04868123E+01
  45   45   22     V    23  --   4.43906138E+01  2.23343083E+01  3.65374563E+00  1.05033382E+01
  46   46   23     V    23  --   4.49400241E+01  2.02393063E+01 -7.83169552E-01  1.05151088E+01
  47   47   24     Sb   51  --   5.71039081E+01  4.60102163E+01  2.31417698E+00  1.16566321E+01
  48   48   24     Sb   51  --   5.71036594E+01  4.60101960E+01  2.31436638E+00  1.16566412E+01
  49   49   25     Ce   58  --   1.15137833E+02  5.39170474E+01 -1.89119757E-02  9.55841396E+00
  50   50   25     Ce   58  --   1.15138616E+02  5.39170442E+01 -2.40074082E-02  9.55840867E+00
------------------------------------------------------------------------------------------------
  Sum                            4.58431689E+03  7.09889654E+02 -1.24216123E-11  4.12000001E+02
```

critic2 took 4.1 s, reading the grids included, with 16 threads (AMD EPYC).

The basins hold 412.000 of the cell's 412 valence electrons, and fill 679.33 of its 679.33 Å³. An atom's charge is the valence count that the calculation gives it, less the electrons N in its basin. Its radius is that of a sphere of the basin's volume.

The moments are sums of VASP's spin density in soft-edged spheres round the atoms, as large as can be without overlapping (radii V 0.77 Å, Ce 1.03 Å). They miss the spin between the spheres, so they can lie below VASP's projected moments.

| Site | Atoms | Fractional position | Valence | N | Charge (e) | Volume (Å³) | Radius (Å) | Moment in a sphere (μB) |
| --- | --- | --- | --- | --- | --- | --- | --- | --- |
| Ce | 2 | 0.748 0.482 0.578 | 12 | 9.558 | +2.442 | 17.06 | 1.60 | -0.94, +0.94 |
| V1 | 2 | 0.767 0.331 0.948 | 13 | 10.487 | +2.513 | 6.58 | 1.16 | +0.76, -0.76 |
| V2 | 2 | 0.263 0.467 0.780 | 13 | 10.503 | +2.497 | 6.58 | 1.16 | -0.76, +0.76 |
| V3 | 2 | 0.752 0.934 0.889 | 13 | 10.515 | +2.485 | 6.66 | 1.17 | +0.75, -0.75 |
| Sb | 2 | 0.610 0.034 0.649 | 15 | 11.657 | +3.343 | 8.46 | 1.26 | 0.00, 0.00 |
| F1 | 2 | 0.077 0.501 0.675 | 7 | 7.719 | -0.719 | 14.94 | 1.53 | -0.01, +0.01 |
| F2 | 2 | 0.253 0.256 0.800 | 7 | 7.582 | -0.582 | 14.51 | 1.51 | +0.04, -0.04 |
| F3 | 2 | 0.666 0.060 0.528 | 7 | 7.678 | -0.678 | 16.72 | 1.59 | 0.00, 0.00 |
| F4 | 2 | 0.300 0.932 0.655 | 7 | 7.658 | -0.658 | 15.13 | 1.53 | 0.00, 0.00 |
| F5 | 2 | 0.553 0.451 0.453 | 7 | 7.730 | -0.730 | 14.05 | 1.50 | 0.00, 0.00 |
| F6 | 2 | 0.755 0.169 0.883 | 7 | 7.702 | -0.702 | 12.57 | 1.44 | -0.01, +0.01 |
| F7 | 2 | 0.026 0.966 0.828 | 7 | 7.557 | -0.557 | 15.59 | 1.55 | -0.02, +0.02 |
| F8 | 2 | 0.888 0.180 0.652 | 7 | 7.709 | -0.709 | 15.08 | 1.53 | 0.00, 0.00 |
| F9 | 2 | 0.795 0.840 0.682 | 7 | 7.673 | -0.673 | 17.38 | 1.61 | 0.00, 0.00 |
| F10 | 2 | 0.467 0.418 0.891 | 7 | 7.688 | -0.688 | 12.90 | 1.45 | 0.00, 0.00 |
| F11 | 2 | 0.938 0.716 0.499 | 7 | 7.717 | -0.717 | 14.16 | 1.50 | -0.01, +0.01 |
| F12 | 2 | 0.442 0.246 0.622 | 7 | 7.722 | -0.722 | 14.15 | 1.50 | 0.00, 0.00 |
| F13 | 2 | 0.425 0.690 0.536 | 7 | 7.706 | -0.706 | 14.61 | 1.52 | -0.01, +0.01 |
| F14 | 2 | 0.948 0.450 0.846 | 7 | 7.695 | -0.695 | 13.61 | 1.48 | 0.00, 0.00 |
| F15 | 2 | 0.664 0.739 0.893 | 7 | 7.544 | -0.544 | 15.70 | 1.55 | -0.02, +0.02 |
| F16 | 2 | 0.566 0.020 0.775 | 7 | 7.709 | -0.709 | 12.86 | 1.45 | 0.00, 0.00 |
| F17 | 2 | 0.832 0.480 0.998 | 7 | 7.510 | -0.510 | 14.47 | 1.51 | -0.05, +0.05 |
| F18 | 2 | 0.557 0.487 0.712 | 7 | 7.719 | -0.719 | 14.70 | 1.52 | -0.01, +0.01 |
| F19 | 2 | 0.270 0.667 0.786 | 7 | 7.553 | -0.553 | 16.43 | 1.58 | +0.04, -0.04 |
| F20 | 2 | 0.930 0.894 0.995 | 7 | 7.708 | -0.708 | 14.77 | 1.52 | +0.01, -0.01 |

For an error bar the charges were found again in r²SCAN+U with lighter settings: 500 eV, a 2×1×1 mesh, a grid of 64×100×192 points and no rVV10.

```
* Integrated atomic properties
# Integrable properties 1 to 4
# Id   cp   ncp   Name  Z   mult     Volume            Pop             Lap          electrons
  1    1    1      F    9   --   1.00740577E+02  9.72090172E+00  3.98659668E-01  7.71894613E+00
  2    2    2      F    9   --   9.77986346E+01  9.48944189E+00  1.40882762E-01  7.57866558E+00
  3    3    3      F    9   --   1.12882153E+02  9.61483768E+00  1.52373904E-01  7.67759095E+00
  4    4    4      F    9   --   1.01976192E+02  9.83002573E+00  1.40968196E+00  7.65666253E+00
  5    5    5      F    9   --   9.48029123E+01  9.75790548E+00 -1.05779686E-01  7.73096639E+00
  6    6    6      F    9   --   8.47451629E+01  9.62329749E+00  3.26243211E+00  7.70049359E+00
  7    7    7      F    9   --   1.05445956E+02  9.48983327E+00 -1.24741399E+00  7.55490079E+00
  8    8    8      F    9   --   1.01781428E+02  9.96625171E+00 -7.11038826E-02  7.70931419E+00
  9    9    9      F    9   --   1.17288027E+02  1.01276917E+01  1.11699555E+00  7.67242995E+00
  10   10   10     F    9   --   8.70930355E+01  1.00898147E+01 -1.11375009E+00  7.68873223E+00
  11   11   11     F    9   --   9.55138642E+01  9.69353896E+00  4.83347534E-01  7.71625908E+00
  12   12   12     F    9   --   9.55030961E+01  9.59443364E+00  1.38378233E-01  7.72202310E+00
  13   13   13     F    9   --   9.85152904E+01  1.01231556E+01 -1.23977908E-01  7.70507825E+00
  14   14   14     F    9   --   9.17882966E+01  9.63940248E+00  5.94392609E-02  7.69428538E+00
  15   15   15     F    9   --   1.05643426E+02  9.44768820E+00  4.37244163E+00  7.54051887E+00
  16   16   16     F    9   --   8.67778655E+01  9.87852961E+00  9.11201392E-01  7.70898385E+00
  17   17   5      F    9   --   9.48029123E+01  9.75790548E+00 -1.05779686E-01  7.73096639E+00
  18   18   17     F    9   --   9.75322254E+01  9.51205315E+00 -3.96379308E+00  7.50669894E+00
  19   19   18     F    9   --   9.92505685E+01  9.57940764E+00  5.17815444E-01  7.71982470E+00
  20   20   19     F    9   --   1.10727074E+02  9.52702631E+00  1.29213429E+00  7.54929973E+00
  21   21   19     F    9   --   1.10727074E+02  9.52702631E+00  1.29213429E+00  7.54929973E+00
  22   22   2      F    9   --   9.77986346E+01  9.48944189E+00  1.40882762E-01  7.57866558E+00
  23   23   3      F    9   --   1.12882153E+02  9.61483768E+00  1.52373905E-01  7.67759095E+00
  24   24   9      F    9   --   1.17288027E+02  1.01276917E+01  1.11699555E+00  7.67242995E+00
  25   25   20     F    9   --   9.97659635E+01  9.58891499E+00 -3.91305379E-01  7.70784564E+00
  26   26   6      F    9   --   8.47451629E+01  9.62329749E+00  3.26243211E+00  7.70049359E+00
  27   27   20     F    9   --   9.97659635E+01  9.58891499E+00 -3.91305380E-01  7.70784564E+00
  28   28   12     F    9   --   9.55030961E+01  9.59443364E+00  1.38378233E-01  7.72202310E+00
  29   29   4      F    9   --   1.01976192E+02  9.83002573E+00  1.40968196E+00  7.65666253E+00
  30   30   10     F    9   --   8.70930355E+01  1.00898147E+01 -1.11375009E+00  7.68873223E+00
  31   31   1      F    9   --   1.00740577E+02  9.72090172E+00  3.98659667E-01  7.71894613E+00
  32   32   8      F    9   --   1.01781428E+02  9.96625171E+00 -7.11038822E-02  7.70931419E+00
  33   33   13     F    9   --   9.85152904E+01  1.01231556E+01 -1.23977908E-01  7.70507825E+00
  34   34   18     F    9   --   9.92505685E+01  9.57940764E+00  5.17815444E-01  7.71982470E+00
  35   35   15     F    9   --   1.05643426E+02  9.44768820E+00  4.37244163E+00  7.54051887E+00
  36   36   16     F    9   --   8.67778655E+01  9.87852961E+00  9.11201394E-01  7.70898385E+00
  37   37   7      F    9   --   1.05445956E+02  9.48983327E+00 -1.24741400E+00  7.55490079E+00
  38   38   17     F    9   --   9.75322254E+01  9.51205315E+00 -3.96379308E+00  7.50669894E+00
  39   39   14     F    9   --   9.17882966E+01  9.63940248E+00  5.94392608E-02  7.69428538E+00
  40   40   11     F    9   --   9.55138642E+01  9.69353896E+00  4.83347534E-01  7.71625908E+00
  41   41   21     V    23  --   4.45005101E+01  3.35496692E+01 -2.75088292E+00  1.04939048E+01
  42   42   22     V    23  --   4.45582468E+01  1.99789156E+01 -6.04883516E-01  1.05111016E+01
  43   43   23     V    23  --   4.50625051E+01  1.95096655E+01 -3.84572505E-01  1.05232161E+01
  44   44   21     V    23  --   4.45005101E+01  3.35496692E+01 -2.75088292E+00  1.04939048E+01
  45   45   22     V    23  --   4.45582468E+01  1.99789156E+01 -6.04883516E-01  1.05111016E+01
  46   46   23     V    23  --   4.50625051E+01  1.95096655E+01 -3.84572505E-01  1.05232161E+01
  47   47   24     Sb   51  --   5.72534095E+01  4.53919388E+01 -1.37128890E+00  1.16574256E+01
  48   48   24     Sb   51  --   5.72534095E+01  4.53919388E+01 -1.37128890E+00  1.16574256E+01
  49   49   25     Ce   58  --   1.15212025E+02  6.97688650E+01 -2.12703189E+00  9.55484238E+00
  50   50   25     Ce   58  --   1.15212025E+02  6.97688650E+01 -2.12703189E+00  9.55484238E+00
------------------------------------------------------------------------------------------------
  Sum                            4.58431689E+03  7.64986412E+02  1.86841653E-11  4.12000021E+02
```

critic2 took 2.2 s, reading the grids included, with 16 threads (AMD EPYC).

Then they were found with those settings in the hybrid HSE06, with no U.

```
       N       E                     dE             d eps       ncg     rms          rms(c)
DAV:   1    -0.386823264235E+03   -0.38682E+03   -0.56098E+00  3200   0.178E+01    0.428E+00
DAV:   2    -0.386910173893E+03   -0.86910E-01   -0.77584E-01  3592   0.826E+00    0.287E+00
DAV:   3    -0.386920508656E+03   -0.10335E-01   -0.14380E-01  3696   0.341E+00    0.224E+00
DAV:   4    -0.386924002942E+03   -0.34943E-02   -0.38755E-02  3472   0.180E+00    0.164E+00
DAV:   5    -0.386924053286E+03   -0.50344E-04   -0.99765E-03  2552   0.101E+00    0.127E+00
DAV:   6    -0.386923706056E+03    0.34723E-03   -0.20840E-03  1496   0.616E-01    0.946E-01
DAV:   7    -0.386923480158E+03    0.22590E-03   -0.10149E-03  1344   0.439E-01    0.708E-01
DAV:   8    -0.386923336926E+03    0.14323E-03   -0.65791E-04  1216   0.426E-01    0.533E-01
DAV:   9    -0.386923263782E+03    0.73144E-04   -0.58537E-04  1120   0.371E-01    0.401E-01
DAV:  10    -0.386923240401E+03    0.23382E-04   -0.55875E-04  1120   0.396E-01    0.303E-01
DAV:  11    -0.386923247656E+03   -0.72552E-05   -0.55581E-04  1120   0.362E-01    0.229E-01
DAV:  12    -0.386923272260E+03   -0.24604E-04   -0.52328E-04  1120   0.390E-01    0.174E-01
DAV:  13    -0.386923307669E+03   -0.35409E-04   -0.51651E-04  1120   0.349E-01    0.133E-01
DAV:  14    -0.386923347103E+03   -0.39434E-04   -0.47603E-04  1120   0.378E-01
   1 F= -.38692335E+03 E0= -.38692335E+03  d E =-.419931E-49  mag=    -0.0000
```

```
* Integrated atomic properties
# Integrable properties 1 to 4
# Id   cp   ncp   Name  Z   mult     Volume            Pop             Lap          electrons
  1    1    1      F    9   --   1.00683585E+02  9.72056284E+00  4.43342814E-01  7.71860710E+00
  2    2    2      F    9   --   9.77990636E+01  9.48635464E+00  1.67061094E-01  7.57534510E+00
  3    3    3      F    9   --   1.13178791E+02  9.61866033E+00  1.36295877E-01  7.68157242E+00
  4    4    4      F    9   --   1.02045100E+02  9.83358059E+00  1.54992158E+00  7.66039702E+00
  5    5    5      F    9   --   9.48483551E+01  9.76182130E+00 -3.37210360E-01  7.73464038E+00
  6    6    6      F    9   --   8.47378905E+01  9.62230962E+00  3.28459388E+00  7.69924886E+00
  7    7    7      F    9   --   1.05364132E+02  9.48590166E+00 -1.24330128E+00  7.55082989E+00
  8    8    8      F    9   --   1.01981208E+02  9.97078567E+00  8.91219384E-04  7.71411665E+00
  9    9    9      F    9   --   1.17549537E+02  1.01310248E+01  1.39710631E+00  7.67611038E+00
  10   10   10     F    9   --   8.68748307E+01  1.00856970E+01 -1.09248833E+00  7.68451049E+00
  11   11   11     F    9   --   9.55621220E+01  9.69412859E+00  5.77269706E-01  7.71675727E+00
  12   12   12     F    9   --   9.56535763E+01  9.59891984E+00  1.20239678E-01  7.72662097E+00
  13   13   13     F    9   --   9.85758036E+01  1.01223751E+01 -4.06751784E-02  7.70441557E+00
  14   14   14     F    9   --   9.15836450E+01  9.63593055E+00  7.82126308E-02  7.69052651E+00
  15   15   15     F    9   --   1.05511560E+02  9.44161292E+00  4.39765157E+00  7.53461284E+00
  16   16   16     F    9   --   8.67219027E+01  9.87970600E+00  9.36317142E-01  7.71013735E+00
  17   17   5      F    9   --   9.48488514E+01  9.76183892E+00 -3.37429918E-01  7.73466036E+00
  18   18   17     F    9   --   9.74678389E+01  9.50623764E+00 -4.17027680E+00  7.50098781E+00
  19   19   18     F    9   --   9.92430191E+01  9.57915893E+00  3.63291340E-01  7.71950265E+00
  20   20   19     F    9   --   1.10724270E+02  9.52431867E+00  1.29095569E+00  7.54635434E+00
  21   21   19     F    9   --   1.10724315E+02  9.52432640E+00  1.29096010E+00  7.54636606E+00
  22   22   2      F    9   --   9.77993906E+01  9.48636459E+00  1.67116562E-01  7.57535764E+00
  23   23   3      F    9   --   1.13178735E+02  9.61866009E+00  1.36360536E-01  7.68157349E+00
  24   24   9      F    9   --   1.17549603E+02  1.01310268E+01  1.39736059E+00  7.67611186E+00
  25   25   20     F    9   --   9.97302194E+01  9.58813955E+00 -3.89863858E-01  7.70705763E+00
  26   26   6      F    9   --   8.47377352E+01  9.62230365E+00  3.28448297E+00  7.69923969E+00
  27   27   20     F    9   --   9.97301013E+01  9.58813269E+00 -3.89808765E-01  7.70704831E+00
  28   28   12     F    9   --   9.56536843E+01  9.59892173E+00  1.20220932E-01  7.72662184E+00
  29   29   4      F    9   --   1.02044834E+02  9.83358152E+00  1.54993181E+00  7.66040204E+00
  30   30   10     F    9   --   8.68748267E+01  1.00856951E+01 -1.09238452E+00  7.68450912E+00
  31   31   1      F    9   --   1.00683771E+02  9.72057136E+00  4.43411465E-01  7.71861547E+00
  32   32   8      F    9   --   1.01981288E+02  9.97078648E+00  8.41882752E-04  7.71412159E+00
  33   33   13     F    9   --   9.85759688E+01  1.01223833E+01 -4.08880736E-02  7.70442420E+00
  34   34   18     F    9   --   9.92432132E+01  9.57916294E+00  3.62999230E-01  7.71950797E+00
  35   35   15     F    9   --   1.05511499E+02  9.44160562E+00  4.39771761E+00  7.53460055E+00
  36   36   16     F    9   --   8.67217051E+01  9.87970062E+00  9.36343717E-01  7.71013299E+00
  37   37   7      F    9   --   1.05363899E+02  9.48588226E+00 -1.24359883E+00  7.55081290E+00
  38   38   17     F    9   --   9.74677757E+01  9.50623544E+00 -4.17041894E+00  7.50098461E+00
  39   39   14     F    9   --   9.15836787E+01  9.63592781E+00  7.86067589E-02  7.69052498E+00
  40   40   11     F    9   --   9.55623201E+01  9.69413939E+00  5.77146005E-01  7.71676555E+00
  41   41   21     V    23  --   4.47803942E+01  3.35656997E+01 -2.95915919E+00  1.05089914E+01
  42   42   22     V    23  --   4.48512505E+01  1.99946581E+01 -6.01172110E-01  1.05268949E+01
  43   43   23     V    23  --   4.53402859E+01  1.95247696E+01 -3.30591721E-01  1.05380392E+01
  44   44   21     V    23  --   4.47810783E+01  3.35657433E+01 -2.95921244E+00  1.05090322E+01
  45   45   22     V    23  --   4.48503765E+01  1.99945747E+01 -6.01186770E-01  1.05268427E+01
  46   46   23     V    23  --   4.53413866E+01  1.95248473E+01 -3.30473136E-01  1.05381013E+01
  47   47   24     Sb   51  --   5.68537253E+01  4.53748438E+01 -1.35586728E+00  1.16406943E+01
  48   48   24     Sb   51  --   5.68536105E+01  4.53748374E+01 -1.35586372E+00  1.16406885E+01
  49   49   25     Ce   58  --   1.14495508E+02  6.97463801E+01 -2.22231296E+00  9.53300359E+00
  50   50   25     Ce   58  --   1.14495630E+02  6.97462322E+01 -2.22246653E+00  9.53299997E+00
------------------------------------------------------------------------------------------------
  Sum                            4.58431689E+03  7.64987059E+02 -1.10493836E-11  4.12000020E+02
```

The error bar is the root of the sum of the squares of the two changes in each element's mean. It covers the settings and the choice between these two functionals, and not the choice of how to divide space.

| Element | First run (e) | Lighter settings (e) | HSE06 (e) | ± |
| --- | --- | --- | --- | --- |
| Ce | +2.442 | +2.445 | +2.467 | 0.022 |
| V | +2.498 | +2.491 | +2.475 | 0.017 |
| Sb | +3.343 | +3.343 | +3.359 | 0.017 |
| F | -0.664 | -0.663 | -0.663 | 0.001 |

Hirshfeld's rule divides space otherwise. It shares the density at each point among the atoms in proportion to their free, neutral densities, and usually gives smaller charges. Here it was applied to the smooth valence density of the first run.

```
* Integrated atomic properties
# Integrable properties 1 to 4
# Id   cp   ncp   Name  Z   mult     Volume            Pop             Lap          electrons
  1    1    1      F    9   --   6.42660582E+01  9.31191033E+00 -2.23658379E+00  7.20102104E+00
  2    2    2      F    9   --   7.15366746E+01  9.21698361E+00 -1.62930014E+00  7.18079983E+00
  3    3    3      F    9   --   7.81775844E+01  9.13597751E+00 -1.87665022E+00  7.17011101E+00
  4    4    4      F    9   --   7.50294811E+01  9.18230675E+00 -1.77508182E+00  7.17253777E+00
  5    5    5      F    9   --   6.32047817E+01  9.19968241E+00 -2.19974651E+00  7.21883864E+00
  6    6    6      F    9   --   5.83751810E+01  9.12570154E+00 -2.23840013E+00  7.16961316E+00
  7    7    7      F    9   --   7.71461650E+01  9.15944616E+00 -1.53681533E+00  7.17468411E+00
  8    8    8      F    9   --   7.00029968E+01  9.18123505E+00 -2.15960684E+00  7.16213774E+00
  9    9    9      F    9   --   8.01944541E+01  9.10082411E+00 -1.88324494E+00  7.16549857E+00
  10   10   10     F    9   --   6.06287138E+01  9.10704024E+00 -2.15585014E+00  7.17189975E+00
  11   11   11     F    9   --   6.27144340E+01  9.19409782E+00 -2.23967397E+00  7.20164329E+00
  12   12   12     F    9   --   6.52473498E+01  9.10182234E+00 -2.25601702E+00  7.16153643E+00
  13   13   13     F    9   --   6.42004028E+01  9.23332477E+00 -2.18562126E+00  7.19586648E+00
  14   14   14     F    9   --   6.22400509E+01  9.17685313E+00 -2.17432931E+00  7.17685517E+00
  15   15   15     F    9   --   7.57287581E+01  9.15833911E+00 -1.57543339E+00  7.15667566E+00
  16   16   16     F    9   --   6.08537320E+01  9.11450146E+00 -2.32789317E+00  7.13160048E+00
  17   17   5      F    9   --   6.32047817E+01  9.19959666E+00 -2.19987376E+00  7.21881420E+00
  18   18   17     F    9   --   7.32649177E+01  9.05534152E+00 -1.52597064E+00  7.13385315E+00
  19   19   18     F    9   --   6.43817657E+01  9.16582017E+00 -2.19073753E+00  7.20777210E+00
  20   20   19     F    9   --   8.03328776E+01  9.11480471E+00 -1.51433919E+00  7.17346475E+00
  21   21   19     F    9   --   8.03328776E+01  9.11481198E+00 -1.51434632E+00  7.17348037E+00
  22   22   2      F    9   --   7.15366746E+01  9.21702001E+00 -1.62930798E+00  7.18081803E+00
  23   23   3      F    9   --   7.81775844E+01  9.13599298E+00 -1.87664788E+00  7.17010546E+00
  24   24   9      F    9   --   8.01944541E+01  9.10080908E+00 -1.88323375E+00  7.16549311E+00
  25   25   20     F    9   --   6.47821138E+01  9.14412830E+00 -2.18268411E+00  7.19760535E+00
  26   26   6      F    9   --   5.83751810E+01  9.12570348E+00 -2.23841600E+00  7.16961983E+00
  27   27   20     F    9   --   6.47821138E+01  9.14412094E+00 -2.18279531E+00  7.19758556E+00
  28   28   12     F    9   --   6.52473498E+01  9.10179323E+00 -2.25616813E+00  7.16149958E+00
  29   29   4      F    9   --   7.50294811E+01  9.18227977E+00 -1.77507814E+00  7.17252148E+00
  30   30   10     F    9   --   6.06287138E+01  9.10702019E+00 -2.15585304E+00  7.17190324E+00
  31   31   1      F    9   --   6.42660582E+01  9.31194438E+00 -2.23637644E+00  7.20106773E+00
  32   32   8      F    9   --   7.00029968E+01  9.18124831E+00 -2.15957828E+00  7.16213219E+00
  33   33   13     F    9   --   6.42004028E+01  9.23331527E+00 -2.18569576E+00  7.19584493E+00
  34   34   18     F    9   --   6.43817657E+01  9.16584853E+00 -2.19069038E+00  7.20780314E+00
  35   35   15     F    9   --   7.57287581E+01  9.15844674E+00 -1.57546030E+00  7.15668668E+00
  36   36   16     F    9   --   6.08537320E+01  9.11453532E+00 -2.32790481E+00  7.13159351E+00
  37   37   7      F    9   --   7.71461650E+01  9.15943198E+00 -1.53683841E+00  7.17470796E+00
  38   38   17     F    9   --   7.32649177E+01  9.05545464E+00 -1.52600008E+00  7.13387269E+00
  39   39   14     F    9   --   6.22400509E+01  9.17684905E+00 -2.17432904E+00  7.17686093E+00
  40   40   11     F    9   --   6.27144340E+01  9.19409396E+00 -2.23972433E+00  7.20161083E+00
  41   41   21     V    23  --   1.49337172E+02  2.13498319E+01  7.44328479E+00  1.23053478E+01
  42   42   22     V    23  --   1.61408698E+02  2.41629365E+01  7.42158954E+00  1.23283206E+01
  43   43   23     V    23  --   1.64448479E+02  2.20566625E+01  7.41475436E+00  1.23282149E+01
  44   44   21     V    23  --   1.49337172E+02  2.13498049E+01  7.44330840E+00  1.23053534E+01
  45   45   22     V    23  --   1.61408698E+02  2.41629692E+01  7.42159347E+00  1.23283449E+01
  46   46   23     V    23  --   1.64448479E+02  2.20564759E+01  7.41485361E+00  1.23281790E+01
  47   47   24     Sb   51  --   1.77651953E+02  4.84705431E+01  9.05456978E+00  1.41446010E+01
  48   48   24     Sb   51  --   1.77651953E+02  4.84705158E+01  9.05456395E+00  1.41446162E+01
  49   49   25     Ce   58  --   2.67003651E+02  5.57247264E+01  8.52987960E+00  1.13694926E+01
  50   50   25     Ce   58  --   2.67003651E+02  5.57247304E+01  8.52990010E+00  1.13694949E+01
------------------------------------------------------------------------------------------------
  Sum                            4.58431689E+03  7.09889654E+02 -1.57426072E-10  4.12000001E+02
```

critic2 took 9.6 s, reading the grids included, with 16 threads (AMD EPYC).

| Element | Valence | Mean N | Hirshfeld charge (e) | Bader charge (e) |
| --- | --- | --- | --- | --- |
| Ce | 12 | 11.370 | +0.630 | +2.442 |
| V | 13 | 12.321 | +0.679 | +2.498 |
| Sb | 15 | 14.145 | +0.855 | +3.343 |
| F | 7 | 7.176 | -0.176 | -0.664 |

The nominal charges are oxidation states that were assumed with the composition, and not calculated, so they need not be this structure's. Against them the mean Bader charges are Ce +2.44 for +3 (81%), V +2.50 for +4 (62%), Sb +3.34 for +5 (67%) and F -0.66 for -1 (66%).

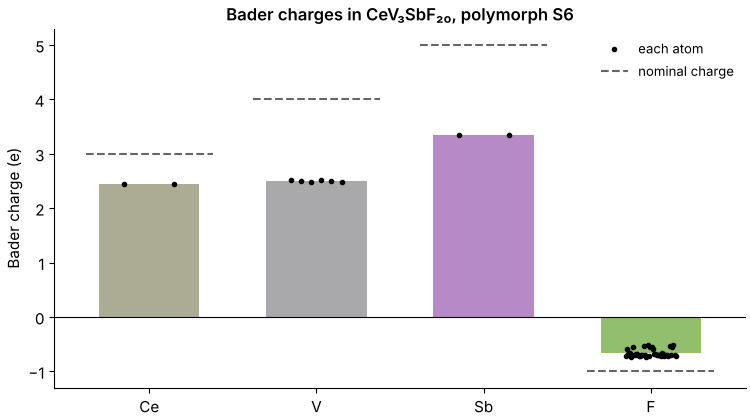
The Bader charge of each atom (dots) and each element's mean (bars), with the assumed nominal charges (dashed).

Neighbours are pairs with no third atom in the sphere that they span, and within 1.2 times either atom's nearest distance, with each distance scaled by the two covalent radii. A contact with under a fifth of the density of the densest one between the same elements is left out, as is one whose line dips twice. Along each pair's straight line the density of all electrons was interpolated, and its least value found. That lies close to the bond critical point of an unbent bond. It is low where closed shells touch, and higher where electrons are shared. Its place divides the distance into two radii.

| Pair | Distance (Å) | In the cell | Least density (e/Å³) | First radius (Å) | Second radius (Å) |
| --- | --- | --- | --- | --- | --- |
| Sb–F4 | 1.854 | 2 | 1.036 | 0.96 | 0.89 |
| Sb–F3 | 1.867 | 2 | 1.003 | 0.95 | 0.91 |
| Sb–F9 | 1.870 | 2 | 0.996 | 0.95 | 0.92 |
| Sb–F8 | 1.932 | 2 | 0.852 | 1.00 | 0.93 |
| Sb–F12 | 1.946 | 2 | 0.817 | 1.01 | 0.93 |
| Sb–F16 | 1.964 | 2 | 0.763 | 1.02 | 0.94 |
| V1–F17 | 1.696 | 2 | 1.284 | 0.86 | 0.83 |
| V3–F15 | 1.704 | 2 | 1.244 | 0.87 | 0.83 |
| V2–F19 | 1.721 | 2 | 1.195 | 0.88 | 0.84 |
| V3–F7 | 1.722 | 2 | 1.187 | 0.88 | 0.84 |
| V2–F2 | 1.735 | 2 | 1.147 | 0.88 | 0.85 |
| V3–F20 | 1.866 | 2 | 0.748 | 0.93 | 0.93 |
| V1–F13 | 1.874 | 2 | 0.738 | 0.94 | 0.94 |
| V2–F18 | 1.879 | 2 | 0.717 | 0.94 | 0.94 |
| V1–F10 | 1.880 | 2 | 0.706 | 0.94 | 0.94 |
| V2–F1 | 1.881 | 2 | 0.710 | 0.94 | 0.94 |
| V1–F6 | 1.901 | 2 | 0.684 | 0.95 | 0.95 |
| V1–F11 | 1.907 | 2 | 0.665 | 0.95 | 0.95 |
| V1–F14 | 1.910 | 2 | 0.650 | 0.95 | 0.95 |
| V3–F5 | 1.934 | 2 | 0.625 | 0.97 | 0.97 |
| V2–F14 | 1.949 | 2 | 0.568 | 0.97 | 0.97 |
| V3–F6 | 1.965 | 2 | 0.551 | 0.98 | 0.98 |
| V2–F10 | 1.993 | 2 | 0.495 | 0.98 | 1.02 |
| V3–F16 | 1.997 | 2 | 0.489 | 0.98 | 1.02 |
| Ce–F11 | 2.276 | 2 | 0.455 | 1.25 | 1.02 |
| Ce–F5 | 2.289 | 2 | 0.447 | 1.26 | 1.03 |
| Ce–F18 | 2.335 | 2 | 0.405 | 1.28 | 1.05 |
| Ce–F1 | 2.344 | 2 | 0.385 | 1.29 | 1.05 |
| Ce–F20 | 2.382 | 2 | 0.351 | 1.31 | 1.07 |
| Ce–F13 | 2.427 | 2 | 0.318 | 1.33 | 1.09 |
| Ce–F12 | 2.526 | 2 | 0.255 | 1.39 | 1.14 |
| Ce–F8 | 2.619 | 2 | 0.204 | 1.44 | 1.18 |

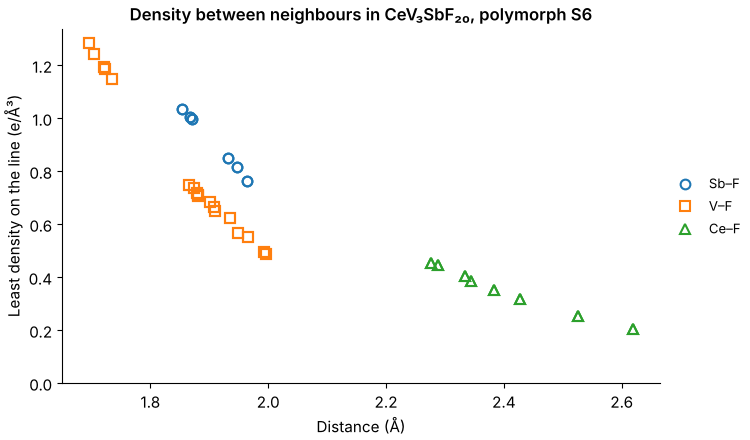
The least electron density on the straight line between each pair of neighbours, against their distance.

This is the density in e/Å³ along the densest contact of each pair of elements, against the share of the way from the first atom to the second.

| Share | Sb–F, 1.85 Å | V–F, 1.70 Å | Ce–F, 2.28 Å |
| --- | --- | --- | --- |
| 0.15 | 42.9 | 21.4 | 44.8 |
| 0.20 | 27.5 | 12.6 | 14.8 |
| 0.25 | 16.4 | 9.32 | 5.22 |
| 0.30 | 8.24 | 6.02 | 2.79 |
| 0.35 | 3.97 | 3.62 | 1.81 |
| 0.40 | 2.06 | 2.22 | 1.17 |
| 0.45 | 1.29 | 1.52 | 0.751 |
| 0.50 | 1.05 | 1.29 | 0.525 |
| 0.55 | 1.08 | 1.39 | 0.455 |
| 0.60 | 1.37 | 1.77 | 0.53 |
| 0.65 | 1.9 | 2.49 | 0.794 |
| 0.70 | 2.79 | 3.66 | 1.37 |
| 0.75 | 4.24 | 5.45 | 2.46 |
| 0.80 | 6.44 | 7.97 | 4.5 |
| 0.85 | 9.36 | 11.2 | 7.91 |

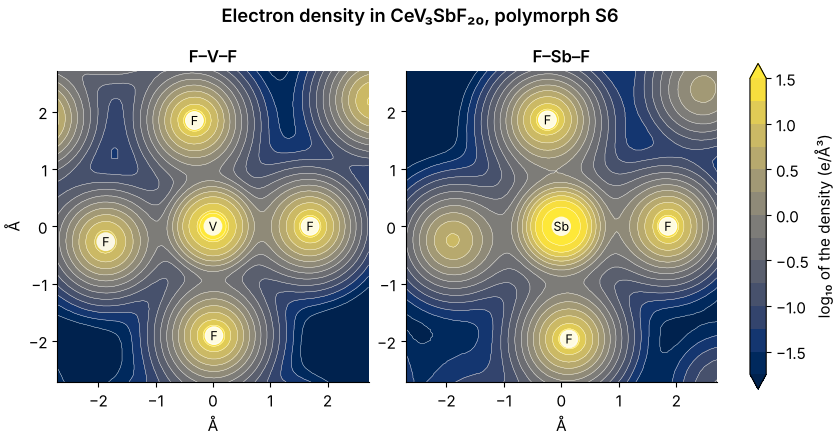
The density of all electrons in planes through F–V–F and F–Sb–F, with contours a quarter of a decade apart. Atoms within 0.35 Å of a plane are labelled.

The electron localisation function, ELF, is near 1 where electrons pair, 0.5 in a uniform gas, and near 0 between closed shells. It was found from the smooth valence orbitals, as the mean of the two spins', on a grid of 32×54×96 points, so it is only qualitative near a nucleus, and means nothing inside the cores. These are its values along the same lines.

| Share | Sb–F | V–F | Ce–F |
| --- | --- | --- | --- |
| 0.25 | 0.03 | 0.78 | 0.82 |
| 0.30 | 0.09 | 0.77 | 0.88 |
| 0.35 | 0.17 | 0.66 | 0.87 |
| 0.40 | 0.24 | 0.46 | 0.78 |
| 0.45 | 0.29 | 0.28 | 0.52 |
| 0.50 | 0.35 | 0.23 | 0.23 |
| 0.55 | 0.46 | 0.38 | 0.14 |
| 0.60 | 0.61 | 0.61 | 0.24 |
| 0.65 | 0.73 | 0.77 | 0.52 |
| 0.70 | 0.78 | 0.80 | 0.75 |
| 0.75 | 0.75 | 0.77 | 0.82 |

| Pair | Mean ELF where the density is least |
| --- | --- |
| Sb–F | 0.34 |
| V–F | 0.16 |
| Ce–F | 0.11 |

Its maxima above 0.6 that lie over 0.45 Å from every nucleus mark bonding pairs, lone pairs, or the closed outer shell of an anion or a cation. One this close to a heavy atom can lie inside its core. In a void with almost no density the function is unreliable. Those over 0.5 Å beyond the nearest atom's covalent radius aren't listed. This is the highest beside each site.

| Nearest site | ELF | Fractional position | Distance (Å) | Next nearest | Its distance (Å) |
| --- | --- | --- | --- | --- | --- |
| Ce | 0.91 | 0.250 0.056 0.094 | 0.73 | F11 | 1.99 |
| F16 | 0.86 | 0.531 0.537 0.281 | 0.55 | Sb | 2.21 |
| F8 | 0.86 | 0.969 0.148 0.667 | 0.53 | Sb | 2.19 |
| F12 | 0.86 | 0.344 0.241 0.615 | 0.54 | Sb | 2.20 |
| F4 | 0.86 | 0.281 0.889 0.688 | 0.54 | F19 | 2.09 |
| F9 | 0.86 | 0.781 0.815 0.719 | 0.57 | Sb | 2.10 |
| F3 | 0.86 | 0.406 0.537 0.010 | 0.54 | Sb | 2.16 |
| F14 | 0.86 | 0.125 0.981 0.323 | 0.54 | V1 | 2.11 |
| F10 | 0.86 | 0.406 0.426 0.917 | 0.54 | V1 | 2.09 |
| F19 | 0.85 | 0.219 0.704 0.802 | 0.52 | V2 | 2.13 |
| F7 | 0.85 | 0.125 0.981 0.833 | 0.55 | V3 | 2.16 |
| F17 | 0.85 | 0.125 0.037 0.500 | 0.54 | V1 | 2.19 |
| F6 | 0.85 | 0.812 0.185 0.854 | 0.54 | V3 | 2.07 |
| F2 | 0.85 | 0.219 0.204 0.823 | 0.52 | V2 | 2.17 |
| F15 | 0.85 | 0.625 0.685 0.917 | 0.55 | V3 | 2.15 |
| F18 | 0.85 | 0.375 0.019 0.229 | 0.56 | V2 | 2.09 |
| F13 | 0.85 | 0.375 0.648 0.562 | 0.53 | V1 | 2.17 |
| F20 | 0.85 | 0.031 0.333 0.500 | 0.54 | V3 | 2.08 |
| F11 | 0.85 | 0.125 0.259 0.979 | 0.54 | V1 | 2.02 |
| F1 | 0.85 | 0.125 0.537 0.646 | 0.54 | V2 | 2.16 |
| F5 | 0.85 | 0.625 0.407 0.448 | 0.55 | V3 | 2.20 |
| V2 | 0.84 | 0.750 0.963 0.312 | 0.50 | F10 | 1.65 |
| V3 | 0.84 | 0.812 0.889 0.906 | 0.52 | F20 | 1.53 |
| V1 | 0.83 | 0.781 0.296 0.979 | 0.51 | F13 | 1.54 |

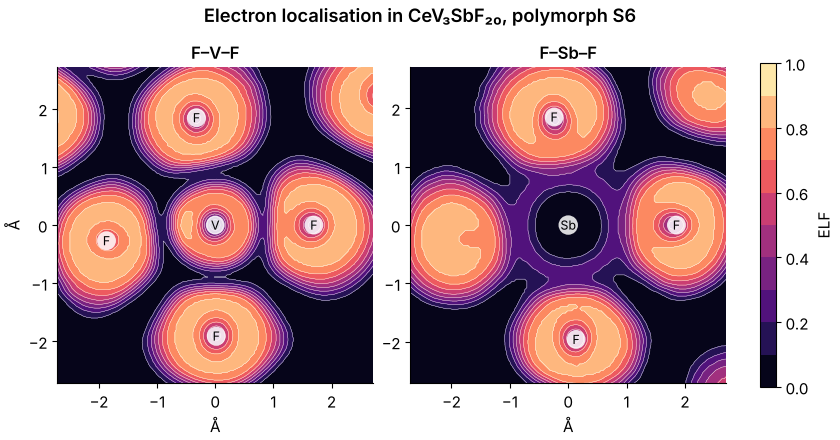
The electron localisation function of the valence electrons in planes through F–V–F and F–Sb–F. Atoms within 0.35 Å of a plane are labelled, and values inside their cores mean nothing. Any specks or ragged edges where the density is low are numerical noise.

VASP averages an electron's electrostatic energy in the smooth density over a small sphere round each nucleus. Between atoms of one element, a lower energy tends to bind the core electrons more tightly. It isn't a core level, which also feels exchange and correlation, and the true shape of the atom's own shells inside its sphere. So calculated core levels can split by more or less. These are VASP's values in eV, with the atoms in order of atomic number.

```
 average (electrostatic) potential at core
       1-120.7730       2-120.5812       3-120.6236       4-120.5456       5-120.4853
       6-121.4044       7-120.7078       8-121.1180       9-120.7006      10-121.2239
      11-120.9228      12-121.1402      13-120.9040      14-121.1285      15-120.9928
      16-121.8254      17-120.4851      18-121.5451      19-120.7421      20-120.6387
      21-120.6379      22-120.5806      23-120.6242      24-120.7003      25-120.8170
      26-121.4038      27-120.8173      28-121.1413      29-120.5455      30-121.2230
      31-120.7718      32-121.1180      33-120.9047      34-120.7411      35-120.9934
      36-121.8259      37-120.7069      38-121.5454      39-121.1276      40-120.9237
      41-108.3070      42-107.6820      43-107.7621      44-108.3061      45-107.6810
      46-107.7612      47 -92.1321      48 -92.1324      49 -89.8852      50 -89.8854
```

| Site | Energy at the core (eV) | Below the element's mean (eV) | Madelung potential of the Bader charges (V) | Of the nominal charges (V) |
| --- | --- | --- | --- | --- |
| Ce | -89.885 | 0.00 | -19.88 | -25.30 |
| V1 | -108.307 | +0.39 | -24.70 | -38.20 |
| V2 | -107.681 | -0.24 | -25.19 | -39.31 |
| V3 | -107.762 | -0.15 | -24.84 | -39.35 |
| Sb | -92.132 | 0.00 | -29.94 | -44.77 |
| F1 | -120.772 | -0.17 | +9.70 | +13.83 |
| F2 | -120.581 | -0.36 | +7.09 | +12.98 |
| F3 | -120.624 | -0.32 | +8.94 | +12.81 |
| F4 | -120.546 | -0.40 | +8.26 | +12.02 |
| F5 | -120.485 | -0.46 | +9.64 | +13.59 |
| F6 | -121.404 | +0.46 | +10.87 | +17.70 |
| F7 | -120.707 | -0.23 | +6.59 | +11.75 |
| F8 | -121.118 | +0.18 | +10.17 | +14.23 |
| F9 | -120.700 | -0.24 | +8.74 | +12.69 |
| F10 | -121.223 | +0.28 | +10.22 | +16.34 |
| F11 | -120.923 | -0.02 | +10.26 | +14.78 |
| F12 | -121.141 | +0.20 | +10.61 | +14.73 |
| F13 | -120.904 | -0.04 | +10.01 | +14.67 |
| F14 | -121.128 | +0.19 | +10.34 | +16.44 |
| F15 | -120.993 | +0.05 | +6.65 | +11.69 |
| F16 | -121.826 | +0.88 | +11.24 | +16.84 |
| F17 | -121.545 | +0.60 | +6.75 | +12.29 |
| F18 | -120.742 | -0.20 | +9.93 | +14.35 |
| F19 | -120.638 | -0.30 | +6.09 | +10.97 |
| F20 | -120.817 | -0.12 | +9.77 | +13.97 |

The Madelung potentials are Ewald sums over point charges at the other nuclei. A higher one binds electrons more tightly, but it leaves out the atom's own charge and the shapes of its neighbours, so it need not follow small shifts. Their energy, E = ½ Σ qV, is -9.16 eV per atom with the Bader charges and -20.92 with the nominal ones.

## Thermal expansion and heat capacity of polymorph S6

The phonons here are calculated in the learned interatomic potential that was used for the structure search.

A harmonic crystal doesn't expand. A real one does because its frequencies change with strain, so that straining it can lower the phonons' free energy at the cost of some elastic energy. Two routes are taken. The first expands to first order about the static structure, which gives every direction. The second finds the least of the free energy over several volumes, which also gives the bulk modulus against temperature, but it keeps the static shape of the cell at each volume. Neither includes the change of frequency that the phonons' own amplitudes bring.

### Polymorph S6

The structure (Pc, 50 atoms) was taken from DFT and relaxed again in the learned potential, since phonons need a structure at rest in the forces that are used. Its volume went from 13.586 to 13.963 Å³ per atom, a change of 2.8%, and the furthest that an atom moved within the cell was 0.138 Å. The conventional cell is then a = 8.662, b = 5.338 and c = 15.652 Å, with α = 90.0°, β = 105.3° and γ = 90.0°.

The force constants come from moving each of the 50 atoms of the primitive cell by ±0.02 Å along three axes, in a supercell of 2900 atoms whose shortest repeat is 37.0 Å. On a mesh of 12×8×4 wave vectors, which avoids Γ, the frequencies reach 25.89 THz and average 9.46 THz. As interpolated, the lowest is imaginary, at 0.05i THz, and the 0.00% of the modes that are imaginary or under 0.1 THz are left out of every sum.

The mesh's modes are spread as follows, per atom of the crystal. Each mode is divided among the elements by their shares of its kinetic energy.

| Frequency (THz) | All | F | V | Sb | Ce |
| --- | --- | --- | --- | --- | --- |
| 0.00 to 0.86 | 0.0266 | 0.0131 | 0.0037 | 0.0053 | 0.0045 |
| 0.86 to 1.73 | 0.1304 | 0.0760 | 0.0154 | 0.0280 | 0.0111 |
| 1.73 to 2.59 | 0.2060 | 0.1538 | 0.0227 | 0.0164 | 0.0131 |
| 2.59 to 3.45 | 0.2143 | 0.1686 | 0.0195 | 0.0062 | 0.0200 |
| 3.45 to 4.32 | 0.1850 | 0.1379 | 0.0137 | 0.0048 | 0.0286 |
| 4.32 to 5.18 | 0.1851 | 0.1488 | 0.0153 | 0.0043 | 0.0167 |
| 5.18 to 6.04 | 0.1678 | 0.1478 | 0.0110 | 0.0017 | 0.0073 |
| 6.04 to 6.90 | 0.1706 | 0.1540 | 0.0121 | 0.0010 | 0.0035 |
| 6.90 to 7.77 | 0.1542 | 0.1336 | 0.0141 | 0.0028 | 0.0036 |
| 7.77 to 8.63 | 0.2179 | 0.1857 | 0.0176 | 0.0124 | 0.0023 |
| 8.63 to 9.49 | 0.2236 | 0.1838 | 0.0298 | 0.0064 | 0.0036 |
| 9.49 to 10.36 | 0.1183 | 0.0913 | 0.0219 | 0.0018 | 0.0032 |
| 10.36 to 11.22 | 0.1067 | 0.0918 | 0.0116 | 0.0028 | 0.0005 |
| 11.22 to 12.08 | 0.0933 | 0.0674 | 0.0229 | 0.0017 | 0.0014 |
| 12.08 to 12.95 | 0.0400 | 0.0332 | 0.0066 | 0.0001 | 0.0001 |
| 14.67 to 15.54 | 0.1256 | 0.1035 | 0.0217 | 0.0002 | 0.0001 |
| 15.54 to 16.40 | 0.0991 | 0.0813 | 0.0163 | 0.0013 | 0.0001 |
| 16.40 to 17.26 | 0.0408 | 0.0339 | 0.0062 | 0.0006 | 0.0001 |
| 17.26 to 18.12 | 0.0507 | 0.0407 | 0.0097 | 0.0003 | 0.0001 |
| 18.12 to 18.99 | 0.0511 | 0.0435 | 0.0053 | 0.0023 | 0.0000 |
| 18.99 to 19.85 | 0.0726 | 0.0620 | 0.0097 | 0.0008 | 0.0001 |
| 20.71 to 21.58 | 0.1210 | 0.1053 | 0.0038 | 0.0119 | 0.0001 |
| 21.58 to 22.44 | 0.0790 | 0.0601 | 0.0123 | 0.0065 | 0.0000 |
| 22.44 to 23.30 | 0.0344 | 0.0273 | 0.0069 | 0.0001 | 0.0000 |
| 23.30 to 24.17 | 0.0056 | 0.0044 | 0.0012 | 0.0000 | 0.0000 |
| 24.17 to 25.03 | 0.0466 | 0.0290 | 0.0174 | 0.0001 | 0.0000 |
| 25.03 to 25.89 | 0.0334 | 0.0220 | 0.0113 | 0.0001 | 0.0000 |

#### Heat capacity and entropy

With x = hν/kT, a mode adds k·x²eˣ/(eˣ − 1)² to the heat capacity, k[x/(eˣ − 1) − ln(1 − e⁻ˣ)] to the entropy, and hν/2 + kT ln(1 − e⁻ˣ) to the free energy. These are averaged over the mesh, and given per atom. The mean square frequency is 131.75 THz², which corresponds to a Debye temperature of (h/k)·√(5⟨ν²⟩/3) = 711 K.

| T (K) | Free energy (meV) | Energy (meV) | Entropy (k) | Cv (k) | Cv (J/(g K)) |
| --- | --- | --- | --- | --- | --- |
| 0 | 58.67 | 58.67 | 0.0000 | 0.0000 | 0.0000 |
| 30 | 58.56 | 58.90 | 0.1289 | 0.2604 | 0.0681 |
| 40 | 58.41 | 59.18 | 0.2238 | 0.4072 | 0.1065 |
| 50 | 58.17 | 59.60 | 0.3305 | 0.5542 | 0.1450 |
| 75 | 57.15 | 61.17 | 0.6225 | 0.9043 | 0.2365 |
| 100 | 55.48 | 63.46 | 0.9258 | 1.2102 | 0.3165 |
| 125 | 53.17 | 66.35 | 1.2242 | 1.4657 | 0.3834 |
| 150 | 50.22 | 69.75 | 1.5107 | 1.6778 | 0.4389 |
| 200 | 42.55 | 77.72 | 2.0408 | 2.0041 | 0.5242 |
| 250 | 32.71 | 86.88 | 2.5144 | 2.2364 | 0.5850 |
| 300 | 20.95 | 96.90 | 2.9377 | 2.4037 | 0.6287 |
| 350 | 7.46 | 107.53 | 3.3179 | 2.5257 | 0.6606 |
| 400 | −7.59 | 118.62 | 3.6614 | 2.6160 | 0.6843 |
| 450 | −24.05 | 130.04 | 3.9736 | 2.6841 | 0.7021 |
| 500 | −41.79 | 141.72 | 4.2592 | 2.7363 | 0.7157 |
| 600 | −80.73 | 165.64 | 4.7651 | 2.8092 | 0.7348 |
| 700 | −123.72 | 190.07 | 5.2019 | 2.8562 | 0.7471 |
| 800 | −170.23 | 214.82 | 5.5855 | 2.8880 | 0.7554 |
| 900 | −219.86 | 239.81 | 5.9270 | 2.9104 | 0.7613 |
| 1000 | −272.28 | 264.97 | 6.2345 | 2.9268 | 0.7656 |

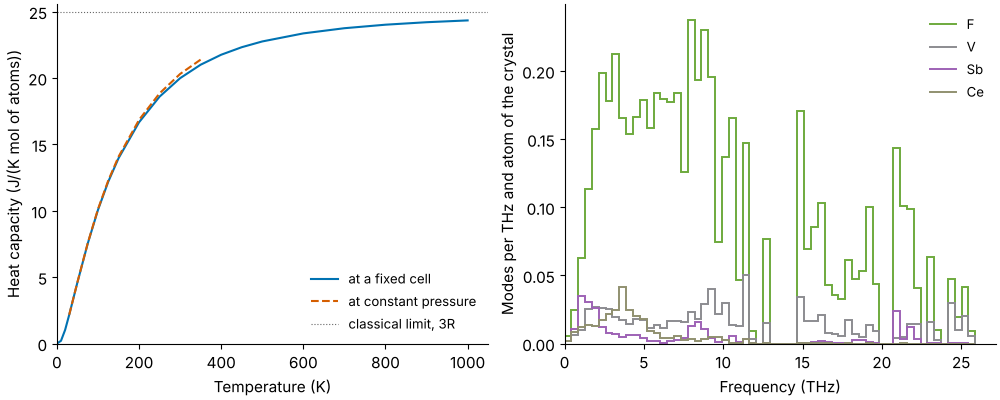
The lattice's heat capacity in S6 (left), and the density of the phonons from which it comes, divided among the elements by their shares of each mode's kinetic energy (right). The curve at constant pressure ends before the strain from warming passes 1.7% in the mean or 3% in one direction.

#### Stiffness

The cell was strained by ±0.6% in each of the six Voigt directions, with shears as engineering strains, and its atoms were relaxed each time. x, y and z are the Cartesian axes in which the conventional cell's unit vectors are a = (−1.000, 0.000, −0.011), b = (0.000, 1.000, 0.000), c = (0.273, 0.000, −0.962). Stresses are in GPa, and positive in tension.

| Strain | xx | yy | zz | yz | xz | xy | Energy (meV/atom) | Largest shift (Å) |
| --- | --- | --- | --- | --- | --- | --- | --- | --- |
| +xx | 0.128 | 0.025 | 0.064 | 0.000 | −0.070 | 0.000 | 0.037 | 0.026 |
| −xx | −0.141 | −0.027 | −0.067 | 0.000 | 0.073 | 0.000 | 0.039 | 0.026 |
| +yy | 0.024 | 0.302 | 0.165 | 0.000 | −0.006 | 0.000 | 0.082 | 0.021 |
| −yy | −0.027 | −0.314 | −0.172 | 0.000 | 0.005 | 0.000 | 0.081 | 0.021 |
| +zz | 0.062 | 0.163 | 0.418 | 0.000 | −0.023 | 0.000 | 0.113 | 0.025 |
| −zz | −0.069 | −0.174 | −0.435 | 0.000 | 0.021 | 0.000 | 0.116 | 0.025 |
| +yz | 0.000 | 0.000 | 0.000 | 0.223 | 0.000 | −0.046 | 0.061 | 0.016 |
| −yz | 0.000 | 0.000 | 0.000 | −0.223 | 0.000 | 0.046 | 0.061 | 0.016 |
| +xz | −0.073 | −0.006 | −0.022 | 0.000 | 0.071 | 0.000 | 0.021 | 0.023 |
| −xz | 0.071 | 0.006 | 0.022 | 0.000 | −0.071 | 0.000 | 0.021 | 0.022 |
| +xy | −0.001 | 0.000 | 0.000 | −0.046 | −0.001 | 0.048 | 0.015 | 0.020 |
| −xy | −0.001 | 0.000 | 0.000 | 0.046 | −0.001 | −0.048 | 0.015 | 0.020 |

Each column of the stiffness is the difference between two such stresses over 0.012. So C₁₁ = (0.128 − (−0.141))/0.012 = 22.4 GPa. Making the matrix symmetric and giving it the relaxed structure's symmetry changes no entry by more than 0.1 GPa.

| C (GPa) | xx | yy | zz | yz | xz | xy |
| --- | --- | --- | --- | --- | --- | --- |
| xx | 22.4 | 4.3 | 10.9 | 0.0 | −11.9 | 0.0 |
| yy | 4.3 | 51.3 | 28.1 | 0.0 | −1.0 | 0.0 |
| zz | 10.9 | 28.1 | 71.1 | 0.0 | −3.6 | 0.0 |
| yz | 0.0 | 0.0 | 0.0 | 37.1 | 0.0 | −7.7 |
| xz | −11.9 | −1.0 | −3.6 | 0.0 | 11.8 | 0.0 |
| xy | 0.0 | 0.0 | 0.0 | −7.7 | 0.0 | 8.0 |

Its least eigenvalue is 4.0 GPa, so it resists every strain. Its inverse is the compliance S, and one over the sum of S's upper left nine entries is the static bulk modulus under even pressure, 9.5 GPa.

#### Grüneisen parameters

The force constants were calculated again in each of the twelve strained cells. A mode with eigenvector e and angular frequency ω then has γᵢ = −⟨e|∂D/∂εᵢ|e⟩/(2ω²) = −∂ln ω/∂εᵢ, where D is the dynamical matrix, and its volume parameter is the mean of γ along x, y and z. The optical modes at Γ are these. Each tensor is given the relaxed structure's symmetry, since a supercell can have less. Modes within 0.005 THz share their mean. No separate long-range electric term is added to the phonons, so the splitting of longitudinal from transverse optical modes is missing at Γ and rough near it.

| Mode | THz | Mostly | γ xx | γ yy | γ zz | γ volume |
| --- | --- | --- | --- | --- | --- | --- |
| 4 | 0.87 | F 53% | 2.59 | 4.28 | −1.48 | 1.80 |
| 5 | 0.90 | F 52% | 4.07 | 2.35 | −2.37 | 1.35 |
| 6 | 1.13 | F 50% | 2.55 | 2.77 | 1.74 | 2.36 |
| 7 | 1.52 | F 66% | 0.37 | 0.17 | 1.24 | 0.59 |
| 8 | 1.54 | F 80% | 0.54 | 0.93 | −1.73 | −0.09 |
| 9 | 1.69 | F 56% | 0.01 | 0.69 | 0.61 | 0.44 |
| 10 | 1.74 | F 67% | 0.17 | 0.32 | 0.79 | 0.43 |
| 11 | 1.96 | F 88% | 0.85 | 0.07 | 0.01 | 0.31 |
| 12 | 2.03 | F 74% | 0.73 | −0.63 | −0.05 | 0.01 |
| 13 | 2.11 | F 73% | 0.76 | 0.41 | 0.80 | 0.66 |
| 14 | 2.11 | F 70% | −0.18 | 0.10 | 1.25 | 0.39 |
| 15 | 2.22 | F 75% | 0.65 | −0.22 | −1.15 | −0.24 |
| 16 | 2.29 | F 86% | 0.41 | 1.95 | 0.90 | 1.09 |
| 17 | 2.35 | F 92% | 1.16 | 0.28 | 1.08 | 0.84 |
| 18 | 2.36 | F 71% | 1.34 | 0.83 | 1.15 | 1.11 |
| 19 | 2.63 | F 83% | 0.33 | 1.48 | 0.99 | 0.94 |
| 20 | 2.71 | F 74% | 0.95 | 0.64 | 0.61 | 0.74 |
| 21 | 2.72 | F 66% | 0.95 | 0.64 | 0.61 | 0.74 |
| 22 | 2.78 | F 72% | 0.99 | 1.18 | 1.91 | 1.36 |
| 23 | 2.90 | F 75% | 1.10 | 1.69 | 1.12 | 1.30 |
| 24 | 2.90 | F 82% | 1.10 | −0.09 | 0.38 | 0.46 |
| 25 | 3.04 | F 82% | 1.17 | 1.86 | 0.57 | 1.20 |
| 26 | 3.11 | F 85% | 1.48 | 1.69 | 1.31 | 1.49 |
| 27 | 3.18 | F 74% | 0.68 | 1.24 | 2.46 | 1.46 |
| 28 | 3.22 | F 87% | 0.82 | 0.34 | 0.86 | 0.67 |
| 29 | 3.41 | F 86% | 1.29 | −0.56 | 0.27 | 0.33 |
| 30 | 3.48 | F 83% | 1.58 | 0.00 | −0.02 | 0.52 |
| 31 | 3.61 | F 83% | 1.67 | 0.80 | 1.64 | 1.37 |
| 32 | 3.71 | F 89% | 1.47 | 0.20 | 0.96 | 0.87 |
| 33 | 3.81 | F 67% | 0.80 | 0.47 | 1.98 | 1.08 |
| 34 | 3.86 | F 70% | 1.47 | −0.11 | 0.06 | 0.47 |
| 35 | 3.86 | F 72% | 0.91 | 0.31 | 0.14 | 0.45 |
| 36 | 3.90 | F 70% | 1.67 | 1.27 | 1.37 | 1.43 |
| 37 | 3.99 | F 77% | 0.34 | 0.54 | 1.22 | 0.70 |
| 38 | 4.11 | F 68% | 0.58 | 0.68 | 1.13 | 0.80 |
| 39 | 4.23 | F 83% | 0.69 | 0.24 | 0.65 | 0.53 |
| 40 | 4.37 | F 80% | 0.25 | 0.58 | 1.47 | 0.77 |
| 41 | 4.40 | F 78% | 0.25 | 0.53 | 0.54 | 0.44 |
| 42 | 4.64 | F 82% | 0.66 | 0.28 | 1.19 | 0.71 |
| 43 | 4.69 | F 76% | 0.50 | 0.44 | 1.28 | 0.74 |
| 44 | 4.79 | F 80% | 0.68 | 1.59 | 1.90 | 1.39 |
| 45 | 4.83 | F 79% | 0.50 | 1.19 | 1.10 | 0.93 |
| 46 | 4.95 | F 85% | 0.72 | 1.08 | 0.77 | 0.86 |
| 47 | 5.01 | F 87% | 1.01 | 0.58 | 0.82 | 0.80 |
| 48 | 5.08 | F 92% | 1.24 | 0.11 | 0.05 | 0.47 |
| 49 | 5.37 | F 89% | 1.36 | 1.00 | 1.25 | 1.20 |
| 50 | 5.40 | F 88% | 0.65 | 1.58 | 1.64 | 1.29 |
| 51 | 5.54 | F 86% | 0.42 | 0.53 | 1.23 | 0.73 |
| 52 | 5.61 | F 85% | 0.48 | 0.62 | 1.26 | 0.79 |
| 53 | 5.71 | F 85% | 0.39 | 0.66 | 1.25 | 0.77 |
| 54 | 5.79 | F 91% | 0.13 | 0.43 | 1.13 | 0.56 |
| 55 | 6.00 | F 92% | 0.67 | 0.86 | 0.86 | 0.80 |
| 56 | 6.02 | F 90% | 0.34 | 0.58 | 0.62 | 0.51 |
| 57 | 6.11 | F 92% | 0.52 | 0.74 | 0.58 | 0.61 |
| 58 | 6.14 | F 88% | 0.14 | 0.67 | 0.49 | 0.43 |
| 59 | 6.17 | F 94% | 0.23 | 0.57 | 0.44 | 0.41 |
| 60 | 6.40 | F 94% | 0.82 | 0.69 | 0.86 | 0.79 |
| 61 | 6.50 | F 84% | 0.94 | 0.74 | 1.02 | 0.90 |
| 62 | 6.70 | F 89% | 0.30 | 0.43 | 0.44 | 0.39 |
| 63 | 6.72 | F 86% | 0.65 | 0.14 | 0.40 | 0.40 |
| 64 | 6.83 | F 86% | 0.73 | 0.56 | 0.36 | 0.55 |
| 65 | 6.95 | F 91% | 0.41 | 0.31 | 0.39 | 0.37 |
| 66 | 7.01 | F 80% | 0.54 | 0.76 | 0.77 | 0.69 |
| 67 | 7.02 | F 95% | 0.43 | 0.27 | 0.77 | 0.49 |
| 68 | 7.12 | F 83% | 0.28 | 0.43 | 0.22 | 0.31 |
| 69 | 7.37 | F 89% | 0.37 | 0.54 | 0.35 | 0.42 |
| 70 | 7.42 | F 82% | 0.18 | 0.49 | 0.66 | 0.44 |
| 71 | 7.74 | F 84% | −0.02 | 0.28 | 0.16 | 0.14 |
| 72 | 7.90 | F 75% | 0.25 | 0.13 | −0.12 | 0.09 |
| 73 | 7.96 | F 86% | 0.12 | 0.43 | 0.16 | 0.24 |
| 74 | 7.96 | F 87% | 0.09 | 0.44 | 0.07 | 0.20 |
| 75 | 8.07 | F 91% | 0.19 | 0.74 | 0.47 | 0.46 |
| 76 | 8.10 | F 89% | 0.10 | 0.62 | 0.43 | 0.38 |
| 77 | 8.18 | F 82% | 0.31 | 0.56 | 0.30 | 0.39 |
| 78 | 8.22 | F 84% | 0.31 | 0.41 | 0.26 | 0.33 |
| 79 | 8.24 | F 87% | 0.25 | 0.37 | 0.12 | 0.25 |
| 80 | 8.31 | F 82% | 0.18 | 0.14 | 0.07 | 0.13 |
| 81 | 8.46 | F 85% | 0.46 | 0.65 | 0.61 | 0.57 |
| 82 | 8.62 | F 86% | 0.25 | 0.34 | 0.23 | 0.27 |
| 83 | 8.62 | F 97% | 0.31 | 0.36 | 0.50 | 0.39 |
| 84 | 8.78 | F 81% | 0.12 | 0.40 | 0.20 | 0.24 |
| 85 | 8.82 | F 81% | 0.15 | 0.51 | 0.63 | 0.43 |
| 86 | 8.93 | F 80% | 0.10 | 0.17 | 0.42 | 0.23 |
| 87 | 8.96 | F 91% | 0.25 | 0.60 | 0.52 | 0.46 |
| 88 | 9.00 | F 85% | 0.30 | 0.36 | 0.48 | 0.38 |
| 89 | 9.11 | F 84% | 0.35 | 0.33 | 0.62 | 0.43 |
| 90 | 9.22 | F 77% | 0.09 | 0.32 | 0.31 | 0.24 |
| 91 | 9.27 | F 82% | 0.15 | 0.48 | 0.61 | 0.41 |
| 92 | 9.27 | F 80% | 0.15 | 0.48 | 0.61 | 0.41 |
| 93 | 9.42 | F 88% | 0.14 | 0.25 | 0.29 | 0.23 |
| 94 | 9.48 | F 76% | 0.01 | 0.69 | 0.85 | 0.52 |
| 95 | 9.70 | F 73% | 0.22 | 0.68 | 0.51 | 0.47 |
| 96 | 9.77 | F 75% | 0.16 | 0.41 | 0.13 | 0.23 |
| 97 | 9.93 | F 71% | 0.02 | 0.29 | 0.43 | 0.25 |
| 98 | 9.95 | F 78% | 0.10 | 0.24 | 0.29 | 0.21 |
| 99 | 10.11 | F 77% | 0.15 | 0.48 | 0.48 | 0.37 |
| 100 | 10.12 | F 77% | 0.15 | 0.48 | 0.48 | 0.37 |
| 101 | 10.53 | F 91% | 0.20 | 0.52 | 0.16 | 0.29 |
| 102 | 10.56 | F 82% | 0.14 | 0.40 | 0.50 | 0.34 |
| 103 | 10.62 | F 84% | 0.21 | 0.51 | 0.40 | 0.37 |
| 104 | 10.63 | F 87% | 0.21 | 0.51 | 0.40 | 0.37 |
| 105 | 10.88 | F 77% | 0.21 | 0.71 | 0.79 | 0.57 |
| 106 | 10.90 | F 69% | 0.13 | 0.97 | 1.19 | 0.76 |
| 107 | 11.18 | F 80% | 0.03 | 0.52 | 1.14 | 0.56 |
| 108 | 11.19 | F 81% | 0.03 | 0.42 | 1.21 | 0.55 |
| 109 | 11.42 | F 67% | 0.04 | 0.93 | 0.96 | 0.64 |
| 110 | 11.44 | F 66% | −0.05 | 1.04 | 0.93 | 0.64 |
| 111 | 12.68 | F 83% | −0.23 | 0.53 | 0.68 | 0.33 |
| 112 | 12.71 | F 84% | −0.20 | 0.51 | 0.63 | 0.31 |
| 113 | 14.67 | F 78% | 0.29 | 0.73 | 0.98 | 0.66 |
| 114 | 14.80 | F 86% | 0.32 | 0.31 | 0.41 | 0.34 |
| 115 | 14.87 | F 78% | 0.22 | 0.63 | 1.07 | 0.64 |
| 116 | 14.97 | F 84% | 0.28 | 0.24 | 0.46 | 0.33 |
| 117 | 14.99 | F 89% | 0.18 | 0.63 | 0.78 | 0.53 |
| 118 | 15.04 | F 91% | 0.18 | 0.57 | 0.81 | 0.52 |
| 119 | 15.36 | F 75% | 0.21 | 0.92 | 0.68 | 0.61 |
| 120 | 15.82 | F 82% | 0.17 | 0.31 | 0.73 | 0.40 |
| 121 | 15.90 | F 88% | 0.19 | 0.16 | 0.98 | 0.45 |
| 122 | 16.07 | F 89% | 0.18 | 0.12 | 0.47 | 0.26 |
| 123 | 16.08 | F 68% | 0.41 | 0.31 | 0.80 | 0.51 |
| 124 | 16.15 | F 90% | 0.26 | 0.11 | 0.58 | 0.32 |
| 125 | 16.16 | F 71% | 0.26 | 0.11 | 0.58 | 0.32 |
| 126 | 17.24 | F 91% | 0.12 | 0.33 | 0.59 | 0.34 |
| 127 | 17.57 | F 82% | 0.16 | 0.28 | 0.49 | 0.31 |
| 128 | 18.03 | F 70% | 0.13 | 0.39 | 0.34 | 0.29 |
| 129 | 18.57 | F 91% | 0.08 | 0.18 | 0.35 | 0.20 |
| 130 | 18.72 | F 89% | 0.17 | 0.20 | 0.47 | 0.28 |
| 131 | 19.07 | F 94% | 0.12 | 0.14 | 0.16 | 0.14 |
| 132 | 19.12 | F 91% | 0.16 | 0.14 | 0.26 | 0.18 |
| 133 | 19.79 | F 78% | 0.05 | 0.34 | 0.34 | 0.24 |
| 134 | 19.84 | F 79% | 0.08 | 0.20 | 0.24 | 0.17 |
| 135 | 20.84 | F 80% | 0.06 | 0.00 | 0.12 | 0.06 |
| 136 | 20.98 | F 84% | −0.08 | 0.02 | 0.00 | −0.02 |
| 137 | 20.98 | F 83% | −0.08 | 0.02 | 0.00 | −0.02 |
| 138 | 21.24 | F 83% | 0.06 | 0.13 | 0.35 | 0.18 |
| 139 | 21.36 | F 84% | 0.05 | 0.02 | 0.05 | 0.04 |
| 140 | 21.54 | F 95% | 0.17 | 0.03 | 0.08 | 0.09 |
| 141 | 21.56 | F 86% | 0.09 | 0.00 | 0.02 | 0.04 |
| 142 | 21.60 | F 74% | 0.03 | 0.00 | 0.01 | 0.01 |
| 143 | 21.77 | F 83% | 0.06 | 0.11 | 0.16 | 0.11 |
| 144 | 21.82 | F 77% | 0.02 | 0.06 | 0.17 | 0.08 |
| 145 | 23.04 | F 82% | 0.09 | 0.05 | 0.06 | 0.07 |
| 146 | 23.17 | F 78% | 0.07 | 0.12 | 0.12 | 0.10 |
| 147 | 24.28 | F 62% | 0.10 | −0.06 | −0.06 | −0.01 |
| 148 | 24.40 | F 60% | 0.09 | −0.07 | −0.05 | −0.01 |
| 149 | 25.30 | F 67% | 0.09 | 0.01 | 0.02 | 0.04 |
| 150 | 25.39 | F 66% | 0.10 | 0.01 | 0.03 | 0.05 |

Over the whole mesh, with the branches numbered by frequency at each wave vector:

| Branch | Range (THz) | Mean γ | Its standard deviation | Heat capacity at 300 K (k) | Mostly |
| --- | --- | --- | --- | --- | --- |
| 1 | 0.05i to 1.29 | 2.53 | 2.25 | 0.993 | F 50% |
| 2 | 0.21 to 1.33 | 1.18 | 1.08 | 0.998 | F 53% |
| 3 | 0.42 to 1.48 | 1.34 | 0.78 | 0.997 | F 53% |
| 4 | 0.74 to 1.53 | 1.18 | 0.98 | 0.997 | F 55% |
| 5 | 0.89 to 1.63 | 1.14 | 0.68 | 0.996 | F 55% |
| 6 | 1.00 to 1.68 | 1.05 | 0.59 | 0.996 | F 57% |
| 7 | 1.30 to 1.80 | 0.35 | 0.45 | 0.995 | F 65% |
| 8 | 1.44 to 1.83 | 0.36 | 0.34 | 0.994 | F 67% |
| 9 | 1.59 to 1.97 | 0.32 | 0.40 | 0.993 | F 65% |
| 10 | 1.67 to 2.06 | 0.30 | 0.36 | 0.993 | F 65% |
| 11 | 1.89 to 2.13 | 0.33 | 0.36 | 0.992 | F 76% |
| 12 | 1.95 to 2.18 | 0.39 | 0.35 | 0.991 | F 75% |
| 13 | 2.03 to 2.32 | 0.53 | 0.26 | 0.990 | F 74% |
| 14 | 2.07 to 2.39 | 0.51 | 0.25 | 0.989 | F 75% |
| 15 | 2.14 to 2.44 | 0.71 | 0.25 | 0.989 | F 75% |
| 16 | 2.18 to 2.54 | 0.80 | 0.25 | 0.988 | F 77% |
| 17 | 2.30 to 2.59 | 0.66 | 0.20 | 0.987 | F 82% |
| 18 | 2.33 to 2.68 | 0.67 | 0.19 | 0.987 | F 83% |
| 19 | 2.44 to 2.73 | 0.70 | 0.18 | 0.986 | F 80% |
| 20 | 2.53 to 2.85 | 0.67 | 0.20 | 0.985 | F 77% |
| 21 | 2.68 to 2.91 | 0.67 | 0.15 | 0.984 | F 74% |
| 22 | 2.76 to 2.97 | 0.70 | 0.20 | 0.983 | F 74% |
| 23 | 2.86 to 3.06 | 0.78 | 0.24 | 0.981 | F 78% |
| 24 | 2.95 to 3.12 | 0.86 | 0.41 | 0.981 | F 79% |
| 25 | 3.04 to 3.20 | 1.00 | 0.30 | 0.980 | F 80% |
| 26 | 3.11 to 3.28 | 0.98 | 0.32 | 0.979 | F 80% |
| 27 | 3.17 to 3.33 | 1.03 | 0.28 | 0.978 | F 82% |
| 28 | 3.24 to 3.39 | 0.88 | 0.27 | 0.977 | F 82% |
| 29 | 3.35 to 3.49 | 0.94 | 0.25 | 0.975 | F 80% |
| 30 | 3.43 to 3.57 | 0.82 | 0.18 | 0.974 | F 78% |
| 31 | 3.52 to 3.69 | 0.79 | 0.21 | 0.973 | F 73% |
| 32 | 3.56 to 3.76 | 0.79 | 0.20 | 0.972 | F 69% |
| 33 | 3.71 to 3.88 | 0.70 | 0.20 | 0.970 | F 69% |
| 34 | 3.76 to 3.95 | 0.70 | 0.20 | 0.969 | F 70% |
| 35 | 3.86 to 4.06 | 0.62 | 0.14 | 0.967 | F 78% |
| 36 | 3.89 to 4.14 | 0.69 | 0.18 | 0.966 | F 78% |
| 37 | 3.97 to 4.34 | 0.79 | 0.17 | 0.964 | F 77% |
| 38 | 4.08 to 4.40 | 0.84 | 0.14 | 0.962 | F 78% |
| 39 | 4.23 to 4.48 | 0.79 | 0.18 | 0.961 | F 79% |
| 40 | 4.30 to 4.59 | 0.75 | 0.10 | 0.959 | F 79% |
| 41 | 4.41 to 4.70 | 0.75 | 0.09 | 0.957 | F 79% |
| 42 | 4.59 to 4.76 | 0.67 | 0.11 | 0.955 | F 78% |
| 43 | 4.66 to 4.91 | 0.75 | 0.15 | 0.953 | F 78% |
| 44 | 4.71 to 4.97 | 0.82 | 0.14 | 0.952 | F 75% |
| 45 | 4.82 to 5.11 | 1.09 | 0.17 | 0.949 | F 82% |
| 46 | 4.94 to 5.14 | 1.07 | 0.18 | 0.948 | F 82% |
| 47 | 5.01 to 5.25 | 0.78 | 0.10 | 0.946 | F 86% |
| 48 | 5.06 to 5.30 | 0.75 | 0.11 | 0.945 | F 86% |
| 49 | 5.31 to 5.40 | 0.96 | 0.14 | 0.941 | F 89% |
| 50 | 5.37 to 5.45 | 0.96 | 0.18 | 0.940 | F 88% |
| 51 | 5.52 to 5.65 | 0.78 | 0.15 | 0.936 | F 88% |
| 52 | 5.55 to 5.69 | 0.72 | 0.14 | 0.935 | F 88% |
| 53 | 5.68 to 5.79 | 0.74 | 0.11 | 0.933 | F 90% |
| 54 | 5.71 to 5.85 | 0.68 | 0.15 | 0.932 | F 91% |
| 55 | 5.78 to 6.02 | 0.70 | 0.19 | 0.928 | F 88% |
| 56 | 5.90 to 6.07 | 0.65 | 0.18 | 0.926 | F 86% |
| 57 | 6.09 to 6.24 | 0.66 | 0.25 | 0.923 | F 91% |
| 58 | 6.11 to 6.29 | 0.63 | 0.32 | 0.922 | F 91% |
| 59 | 6.17 to 6.39 | 0.73 | 0.11 | 0.920 | F 92% |
| 60 | 6.27 to 6.47 | 0.73 | 0.07 | 0.918 | F 93% |
| 61 | 6.49 to 6.63 | 0.56 | 0.23 | 0.913 | F 89% |
| 62 | 6.56 to 6.70 | 0.50 | 0.17 | 0.911 | F 90% |
| 63 | 6.65 to 6.81 | 0.53 | 0.15 | 0.909 | F 89% |
| 64 | 6.68 to 6.85 | 0.55 | 0.16 | 0.907 | F 89% |
| 65 | 6.85 to 6.99 | 0.52 | 0.13 | 0.904 | F 83% |
| 66 | 6.92 to 7.05 | 0.61 | 0.19 | 0.902 | F 86% |
| 67 | 7.02 to 7.14 | 0.57 | 0.09 | 0.900 | F 91% |
| 68 | 7.07 to 7.21 | 0.57 | 0.09 | 0.898 | F 92% |
| 69 | 7.28 to 7.42 | 0.51 | 0.10 | 0.893 | F 86% |
| 70 | 7.31 to 7.52 | 0.52 | 0.08 | 0.891 | F 85% |
| 71 | 7.44 to 7.85 | 0.24 | 0.13 | 0.884 | F 84% |
| 72 | 7.48 to 7.95 | 0.32 | 0.12 | 0.882 | F 85% |
| 73 | 7.60 to 7.98 | 0.26 | 0.14 | 0.879 | F 85% |
| 74 | 7.65 to 8.01 | 0.25 | 0.12 | 0.878 | F 86% |
| 75 | 7.77 to 8.09 | 0.30 | 0.13 | 0.876 | F 87% |
| 76 | 7.81 to 8.13 | 0.32 | 0.15 | 0.874 | F 87% |
| 77 | 7.96 to 8.24 | 0.26 | 0.06 | 0.871 | F 86% |
| 78 | 8.01 to 8.26 | 0.23 | 0.09 | 0.870 | F 85% |
| 79 | 8.15 to 8.37 | 0.26 | 0.08 | 0.866 | F 83% |
| 80 | 8.19 to 8.44 | 0.32 | 0.11 | 0.864 | F 84% |
| 81 | 8.34 to 8.57 | 0.38 | 0.11 | 0.861 | F 86% |
| 82 | 8.43 to 8.62 | 0.32 | 0.13 | 0.859 | F 87% |
| 83 | 8.51 to 8.73 | 0.31 | 0.08 | 0.856 | F 83% |
| 84 | 8.58 to 8.81 | 0.31 | 0.10 | 0.853 | F 82% |
| 85 | 8.68 to 8.90 | 0.30 | 0.09 | 0.850 | F 83% |
| 86 | 8.75 to 8.96 | 0.35 | 0.06 | 0.848 | F 87% |
| 87 | 8.86 to 9.00 | 0.37 | 0.06 | 0.846 | F 87% |
| 88 | 8.88 to 9.12 | 0.37 | 0.06 | 0.845 | F 85% |
| 89 | 8.93 to 9.18 | 0.34 | 0.06 | 0.842 | F 79% |
| 90 | 8.97 to 9.23 | 0.35 | 0.05 | 0.840 | F 80% |
| 91 | 9.15 to 9.34 | 0.31 | 0.08 | 0.837 | F 80% |
| 92 | 9.17 to 9.40 | 0.28 | 0.08 | 0.835 | F 79% |
| 93 | 9.27 to 9.44 | 0.28 | 0.06 | 0.832 | F 82% |
| 94 | 9.32 to 9.50 | 0.35 | 0.07 | 0.831 | F 78% |
| 95 | 9.48 to 9.74 | 0.33 | 0.09 | 0.826 | F 75% |
| 96 | 9.53 to 9.78 | 0.36 | 0.05 | 0.824 | F 72% |
| 97 | 9.89 to 9.98 | 0.22 | 0.02 | 0.814 | F 70% |
| 98 | 9.92 to 10.01 | 0.23 | 0.03 | 0.813 | F 77% |
| 99 | 10.00 to 10.09 | 0.24 | 0.06 | 0.811 | F 87% |
| 100 | 10.01 to 10.11 | 0.27 | 0.07 | 0.810 | F 81% |
| 101 | 10.36 to 10.55 | 0.28 | 0.02 | 0.796 | F 92% |
| 102 | 10.38 to 10.56 | 0.28 | 0.01 | 0.796 | F 92% |
| 103 | 10.61 to 10.69 | 0.28 | 0.06 | 0.789 | F 87% |
| 104 | 10.64 to 10.71 | 0.27 | 0.03 | 0.789 | F 87% |
| 105 | 10.90 to 11.37 | 0.70 | 0.03 | 0.771 | F 75% |
| 106 | 10.93 to 11.39 | 0.70 | 0.05 | 0.770 | F 75% |
| 107 | 11.16 to 11.53 | 0.63 | 0.06 | 0.766 | F 76% |
| 108 | 11.18 to 11.58 | 0.67 | 0.07 | 0.764 | F 71% |
| 109 | 11.42 to 11.69 | 0.69 | 0.04 | 0.759 | F 71% |
| 110 | 11.44 to 11.72 | 0.68 | 0.03 | 0.758 | F 70% |
| 111 | 12.68 to 12.84 | 0.30 | 0.01 | 0.715 | F 84% |
| 112 | 12.71 to 12.92 | 0.32 | 0.01 | 0.713 | F 82% |
| 113 | 14.68 to 14.85 | 0.54 | 0.06 | 0.640 | F 80% |
| 114 | 14.77 to 14.97 | 0.46 | 0.07 | 0.637 | F 83% |
| 115 | 14.85 to 15.04 | 0.45 | 0.05 | 0.634 | F 83% |
| 116 | 14.92 to 15.09 | 0.50 | 0.05 | 0.631 | F 84% |
| 117 | 15.02 to 15.29 | 0.55 | 0.04 | 0.626 | F 84% |
| 118 | 15.04 to 15.30 | 0.59 | 0.05 | 0.624 | F 81% |
| 119 | 15.37 to 15.75 | 0.51 | 0.03 | 0.610 | F 81% |
| 120 | 15.64 to 15.88 | 0.49 | 0.04 | 0.603 | F 82% |
| 121 | 15.87 to 16.16 | 0.40 | 0.08 | 0.596 | F 81% |
| 122 | 16.00 to 16.37 | 0.36 | 0.09 | 0.589 | F 80% |
| 123 | 16.11 to 16.48 | 0.22 | 0.06 | 0.585 | F 88% |
| 124 | 16.15 to 16.58 | 0.34 | 0.08 | 0.581 | F 82% |
| 125 | 16.20 to 17.41 | 0.38 | 0.06 | 0.561 | F 81% |
| 126 | 16.66 to 17.46 | 0.36 | 0.03 | 0.550 | F 85% |
| 127 | 17.58 to 18.06 | 0.30 | 0.02 | 0.528 | F 78% |
| 128 | 17.87 to 18.22 | 0.31 | 0.02 | 0.522 | F 78% |
| 129 | 18.32 to 18.63 | 0.24 | 0.02 | 0.506 | F 86% |
| 130 | 18.45 to 18.79 | 0.25 | 0.02 | 0.500 | F 85% |
| 131 | 18.88 to 19.15 | 0.20 | 0.02 | 0.487 | F 89% |
| 132 | 18.94 to 19.26 | 0.20 | 0.02 | 0.485 | F 88% |
| 133 | 19.04 to 19.77 | 0.23 | 0.01 | 0.474 | F 84% |
| 134 | 19.14 to 19.83 | 0.24 | 0.02 | 0.470 | F 82% |
| 135 | 20.84 to 20.97 | 0.11 | 0.03 | 0.424 | F 83% |
| 136 | 20.89 to 20.99 | 0.09 | 0.05 | 0.423 | F 82% |
| 137 | 20.99 to 21.11 | 0.02 | 0.02 | 0.419 | F 85% |
| 138 | 21.07 to 21.21 | 0.04 | 0.05 | 0.417 | F 85% |
| 139 | 21.34 to 21.42 | 0.07 | 0.00 | 0.409 | F 94% |
| 140 | 21.35 to 21.52 | 0.08 | 0.01 | 0.408 | F 94% |
| 141 | 21.56 to 21.80 | 0.06 | 0.02 | 0.399 | F 80% |
| 142 | 21.61 to 21.86 | 0.08 | 0.02 | 0.397 | F 80% |
| 143 | 21.75 to 22.31 | 0.02 | 0.05 | 0.391 | F 74% |
| 144 | 21.84 to 22.43 | 0.01 | 0.04 | 0.383 | F 70% |
| 145 | 23.04 to 23.33 | 0.06 | 0.03 | 0.354 | F 80% |
| 146 | 23.13 to 23.41 | 0.07 | 0.03 | 0.352 | F 79% |
| 147 | 24.29 to 24.60 | 0.01 | 0.01 | 0.320 | F 62% |
| 148 | 24.31 to 24.75 | 0.01 | 0.01 | 0.317 | F 60% |
| 149 | 24.94 to 25.56 | 0.05 | 0.01 | 0.300 | F 67% |
| 150 | 25.00 to 25.89 | 0.05 | 0.01 | 0.296 | F 66% |

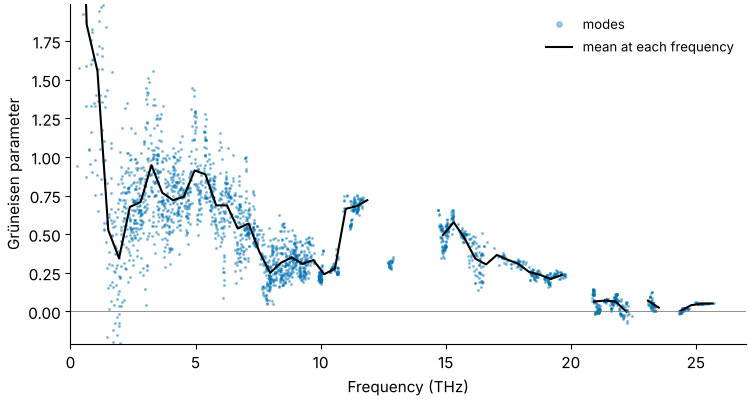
The volume Grüneisen parameters of 2,500 modes of S6 picked at random from the mesh, of which 25 lie outside the plot. A positive one softens as the crystal swells. Modes with a negative one hold 2.1% of the heat capacity at 300 K.

#### Expansion to first order

Warming at a fixed cell builds up a thermal pressure, positive in compression, whose slope with temperature is Σ c·γᵢ/V over the modes, where c is a mode's heat capacity. Letting the cell yield turns that into α = S·Σ c·γ/V. At 300 K, Cv = 2.4037 k per atom and V = 13.963 Å³ per atom, so Cv/V = 2.3767 MPa/K.

| Direction | γ, weighted by heat capacity | Thermal pressure's slope (MPa/K) | α (10⁻⁶/K) |
| --- | --- | --- | --- |
| xx | 0.514 | 1.222 | 86.56 |
| yy | 0.652 | 1.548 | 25.36 |
| zz | 0.533 | 1.266 | −2.07 |
| yz | 0.000 | 0.000 | 0.00 |
| xz | −0.104 | −0.246 | 67.71 |
| xy | 0.000 | 0.000 | 0.00 |

The first three add up to a volume coefficient of 109.8×10⁻⁶/K, and the shears are engineering strains. The tensor's principal values are −13.5, 25.4, 98.0×10⁻⁶/K. Zero-point motion alone swells the static cell by 1.34% in volume. The heat capacity at constant pressure adds T·V·α·C·α, which is 0.0381 k per atom at 300 K.

| T (K) | γ = αBV/Cv | α along a (10⁻⁶/K) | along b | along c | α volume | Volume over the static one (%) | Cp (J/(K mol of atoms)) |
| --- | --- | --- | --- | --- | --- | --- | --- |
| 30 | 1.372 | 35.47 | 8.31 | −13.07 | 37.09 | 1.392 | 2.169 |
| 40 | 1.101 | 43.50 | 10.52 | −14.56 | 46.54 | 1.434 | 3.394 |
| 50 | 0.951 | 50.12 | 12.33 | −15.29 | 54.70 | 1.485 | 4.621 |
| 75 | 0.754 | 62.49 | 15.82 | −15.91 | 70.80 | 1.643 | 7.551 |
| 100 | 0.652 | 70.45 | 18.37 | −15.87 | 81.95 | 1.835 | 10.120 |
| 125 | 0.590 | 75.59 | 20.25 | −15.55 | 89.71 | 2.050 | 12.273 |
| 150 | 0.547 | 79.04 | 21.66 | −15.13 | 95.27 | 2.282 | 14.067 |
| 200 | 0.493 | 83.28 | 23.53 | −14.33 | 102.57 | 2.778 | 16.845 |
| 250 | 0.461 | 85.72 | 24.65 | −13.70 | 106.99 | 3.303 | 18.844 |
| 300 | 0.440 | 87.26 | 25.36 | −13.25 | 109.84 | 3.845 | 20.303 |
| 350 | 0.426 | 88.30 | 25.82 | −12.93 | 111.78 | 4.400 | 21.384 |

Under 30 K the mesh is too coarse for the few modes that count. By 400 K the strain from warming has passed 1.7% in the mean or 3% in one direction, and a theory of first order gives no value.

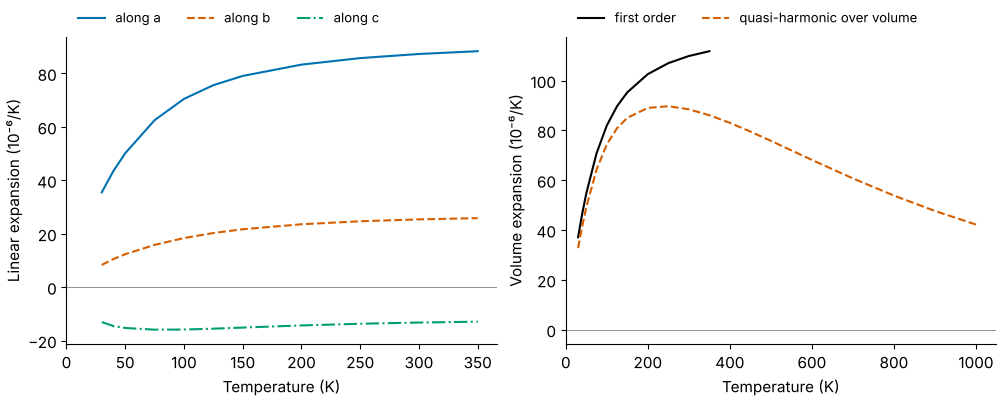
The coefficients of thermal expansion of S6, along the conventional cell's axes to first order (left) and of its volume (right). The first-order curves end before the strain from warming passes 1.7% in the mean or 3% in one direction. The quasi-harmonic curve ends where its least free energy leaves the volumes in the fit, or at 1,000 K.

#### The quasi-harmonic approximation over volume

At each of these volumes the cell's shape and the atoms were relaxed in the static potential, and the phonons were calculated again. Energies are in meV per atom, the static one being measured from the static minimum.

| Change (%) | Volume (Å³/atom) | Static energy | Static pressure (GPa) | Lowest mode (THz) | Mean (THz) | Phonons' free energy at 0 K | 300 K | 600 K | 900 K | In the fit |
| --- | --- | --- | --- | --- | --- | --- | --- | --- | --- | --- |
| −3.5 | 13.475 | 0.68 | 0.512 | 0.14 | 9.539 | 59.17 | 22.33 | −78.15 | −216.04 | no |
| −2.0 | 13.684 | 0.20 | 0.243 | 0.10 | 9.499 | 58.93 | 21.68 | −79.37 | −217.84 | yes |
| −1.0 | 13.824 | 0.05 | 0.107 | 0.05 | 9.476 | 58.79 | 21.29 | −80.09 | −218.91 | yes |
| 0.0 | 13.963 | 0.00 | 0.000 | 0.03i | 9.457 | 58.67 | 20.95 | −80.72 | −219.85 | yes |
| 1.0 | 14.103 | 0.04 | −0.085 | 0.06i | 9.440 | 58.56 | 20.66 | −81.28 | −220.67 | yes |
| 2.0 | 14.243 | 0.14 | −0.156 | 0.07i | 9.426 | 58.47 | 20.42 | −81.73 | −221.34 | yes |
| 3.5 | 14.452 | 0.41 | −0.246 | 0.10i | 9.406 | 58.35 | 20.07 | −82.38 | −222.30 | yes |
| 5.0 | 14.662 | 0.78 | −0.324 | 0.11i | 9.388 | 58.24 | 19.75 | −82.98 | −223.18 | yes |
| 7.0 | 14.941 | 1.43 | −0.412 | 0.13i | 9.368 | 58.11 | 19.40 | −83.66 | −224.19 | yes |
| 9.5 | 15.290 | 2.43 | −0.502 | 0.13i | 9.348 | 57.99 | 19.01 | −84.38 | −225.27 | yes |

Modes that are imaginary or under 0.1 THz are left out of the sums, and take their entropy with them. So the fit uses the longest run of volumes round the static one in which a real lowest mode keeps a third of its frequency, the share that is left out changes by under 0.05%, the cell relaxed, and the results lie on smooth curves.

The static energy is fitted by a third-order Birch–Murnaghan curve, which gives the calculated pressures within 0.04 GPa, and the phonons' free energy by a parabola, which misses it at 300 K by at most 0.044 meV per atom. Their sum F is least at the equilibrium volume. There B = V·∂²F/∂V², α = (∂s/∂V)/B with s the entropy, and Cp = Cv + T·V·B·α².

| T (K) | Volume (Å³/atom) | B (GPa) | α volume (10⁻⁶/K) | The same to first order | Cp (J/(K mol of atoms)) |
| --- | --- | --- | --- | --- | --- |
| 0 | 14.1663 | 8.6 | 0.0 | 0.0 | 0.000 |
| 50 | 14.1844 | 8.6 | 49.1 | 54.7 | 4.657 |
| 75 | 14.2049 | 8.5 | 64.3 | 70.8 | 7.589 |
| 100 | 14.2294 | 8.5 | 74.4 | 81.9 | 10.151 |
| 125 | 14.2571 | 8.5 | 80.9 | 89.7 | 12.293 |
| 150 | 14.2868 | 8.5 | 85.0 | 95.3 | 14.074 |
| 200 | 14.3494 | 8.4 | 89.0 | 102.6 | 16.819 |
| 250 | 14.4140 | 8.4 | 89.7 | 107.0 | 18.777 |
| 300 | 14.4783 | 8.4 | 88.5 | 109.8 | 20.190 |
| 350 | 14.5417 | 8.4 | 86.1 | 111.8 | 21.219 |
| 400 | 14.6035 | 8.5 | 83.0 | none | 21.981 |
| 450 | 14.6629 | 8.6 | 79.5 | none | 22.554 |
| 500 | 14.7199 | 8.7 | 75.8 | none | 22.991 |
| 600 | 14.8263 | 8.9 | 68.1 | none | 23.595 |
| 700 | 14.9219 | 9.3 | 60.7 | none | 23.975 |
| 800 | 15.0078 | 9.7 | 53.8 | none | 24.225 |
| 900 | 15.0840 | 10.2 | 47.7 | none | 24.395 |
| 1000 | 15.1519 | 10.7 | 42.2 | none | 24.515 |

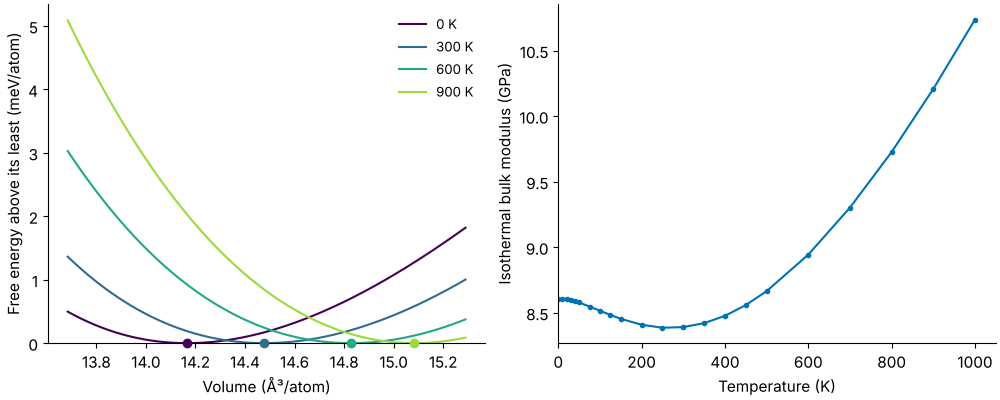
The fitted quasi-harmonic free energy of S6 against volume, each curve measured from its own lowest value, with a dot on each minimum that lies inside the range (left). The bulk modulus is the curvature at the minimum (right).

#### Error bars

The first-order calculation was repeated with a supercell of 1300 atoms, a mesh of 8×6×2 and strains of ±1.0%. Its lowest mode is 0.09 THz. At 300 K the two runs give the following.

| Run | α along a (10⁻⁶/K) | along b | along c | α volume | γ = αBV/Cv | Static B (GPa) | Cp (J/(K mol of atoms)) | Entropy (J/(K mol of atoms)) |
| --- | --- | --- | --- | --- | --- | --- | --- | --- |
| Main | 87.26 | 25.36 | −13.25 | 109.84 | 0.44 | 9.53 | 20.30 | 24.43 |
| Repeated | 84.95 | 25.14 | −12.28 | 107.43 | 0.43 | 9.58 | 20.29 | 24.42 |

The fit over volume was repeated without an outer volume.

| Fit | B (GPa) | α volume (10⁻⁶/K) |
| --- | --- | --- |
| All volumes | 8.39 | 88.45 |
| Without the smallest | 8.00 | 91.33 |
| Without the largest | 8.67 | 83.67 |

| Value | Source | Arithmetic | Change |
| --- | --- | --- | --- |
| Volume expansion, first order (10⁻⁶/K) | supercell, mesh and strain | 107.43 − 109.84 | −2.41 |
| Volume expansion, first order (10⁻⁶/K) | the two theories | 88.45 − 109.84 | −21.39 |
| Volume expansion, quasi-harmonic over volume (10⁻⁶/K) | the two theories | 109.84 − 88.45 | 21.39 |
| Volume expansion, quasi-harmonic over volume (10⁻⁶/K) | the fit's range | 83.67 − 88.45 | −4.78 |
| Grüneisen parameter, αBV/Cv | supercell, mesh and strain | 0.43 − 0.44 | −0.01 |
| Grüneisen parameter, αBV/Cv | the two theories | −21.39 × 0.0040, which is BV/Cv in 10⁶ K | −0.09 |
| Cp (J/(K mol of atoms)) | supercell, mesh and strain | 20.29 − 20.30 | −0.01 |
| Cp (J/(K mol of atoms)) | the expansion's bar | 2 × 21.53/136.89 × 0.32, which is Cp − Cv; 136.89 is the sum of the principal expansions without their signs | 0.10 |
| Vibrational entropy (J/(K mol of atoms)) | supercell, mesh and strain | 24.42 − 24.43 | −0.01 |
| Static bulk modulus (GPa) | supercell, mesh and strain | 9.58 − 9.53 | 0.05 |
| Bulk modulus, quasi-harmonic over volume (GPa) | the fit's range | 8.00 − 8.39 | −0.39 |

A value's bar is the root of the sum of the squares of its changes, and at least one in the last place that is printed.

### The polymorph's values

| At 300 K | Value | Error bar | The bar covers |
| --- | --- | --- | --- |
| Volume expansion, first order (10⁻⁶/K) | 109.8 | ±21.5 | supercell, mesh and strain; the two theories |
| Volume expansion, quasi-harmonic over volume (10⁻⁶/K) | 88.5 | ±21.9 | the two theories; the fit's range |
| Grüneisen parameter, αBV/Cv | 0.44 | ±0.09 | supercell, mesh and strain; the two theories |
| Cp (J/(K mol of atoms)) | 20.30 | ±0.10 | supercell, mesh and strain; the expansion's bar |
| Vibrational entropy (J/(K mol of atoms)) | 24.43 | ±0.01 | supercell, mesh and strain |
| Static bulk modulus (GPa) | 9.5 | ±0.1 | supercell, mesh and strain |
| Bulk modulus, quasi-harmonic over volume (GPa) | 8.4 | ±0.4 | the fit's range |
| Cp (J/(g K)) | 0.639 | ±0.003 | supercell, mesh and strain; the expansion's bar |
| Debye temperature of the hot limit, from the mean square frequency (K) | 711 | not calculated | nothing |

The linear expansion of S6 at 300 K, to first order and in 10⁻⁶/K, is:

| Run | Along a | Along b | Along c | Least principal value | Middle | Greatest |
| --- | --- | --- | --- | --- | --- | --- |
| Main | 87.3 | 25.4 | −13.3 | −13.5 | 25.4 | 98.0 |
| Repeated with other settings | 84.9 | 25.1 | −12.3 | −12.5 | 25.1 | 94.7 |

As a test, six supercells were drawn from the harmonic phonons' own distribution of displacements, with zero-point motion. This is the rms force that the harmonic constants miss in them, as a share of the whole, at the first of 100, 300 and 600 K where it passes 40%. The test's supercell is smaller than the phonons', and has harmonic constants of its own. A large share need not shift an element's mean frequency much.

| T (K) | All atoms of S6 | F | V | Sb | Ce |
| --- | --- | --- | --- | --- | --- |
| 600 | 47% | 50% | 46% | 34% | 41% |

No bar covers anharmonicity beyond the quasi-harmonic level or the functional's error. With the force constants interpolated between the supercell's own wave vectors, S6 has imaginary modes down to 0.05i THz, which are left out of any sum that meets them. They may be artefacts of that interpolation. The potential has no spins, so magnetic order, its heat capacity and its coupling to the lattice are left out. In S6 47% of the rms force at 600 K isn't harmonic, so its values at that temperature and above are rough. No separate long-range electric term is added to the phonons, so the splitting of longitudinal from transverse optical modes is missing at Γ and rough near it. Values above room temperature assume that the phase survives.

## Inelastic neutron scattering of polymorph S6

The phonons here are calculated in the learned interatomic potential that was used for the structure search.

A neutron that creates a phonon loses that phonon's energy, so the scattering at each momentum transfer Q maps the spectrum. For one mode of angular frequency ω and eigenvector e, the strength is |Σ b·exp(−Q·U·Q/2)·(Q·e)/√m|²·(n + 1)·ħ/(2ω). Σ runs over the primitive cell's N atoms, b is the natural element's coherent scattering length in pymatgen's table, U the atom's mean square displacement, m its mass and n the mode's occupation. The dynamical matrix is taken at Q with the atoms' positions in its phases, so e already holds the phase factor through which the atoms interfere. S(Q, E) is the sum of the strengths in an energy bin, averaged over the directions of Q, and divided by N and by the bin's width. Modes under 0.1 THz are left out.

### Polymorph S6

The phonons are the learned potential's, from a supercell of 2900 atoms. In each of 40 shells of Q, 0.25 1/Å thick, 100 vectors were drawn at random. The table gives S(Q, E) in thousandths of fm² per meV and atom, averaged over ranges of Q in 1/Å. Empty rows are skipped. Below the optical modes the scattering comes from few of the vectors, and is the least sure. Warming fills the low modes, but its thermal factor also weakens every one-phonon line, so the warm spectrum can lie under the cold one at high energies.

| Energy (meV) | 20 K, Q 0 to 2 | 20 K, Q 2 to 4 | 20 K, Q 4 to 6 | 20 K, Q 6 to 8 | 20 K, Q 8 to 10 | 300 K, Q 2 to 10 |
| --- | --- | --- | --- | --- | --- | --- |
| 0.0 to 2.6 | 2.0 | 22.7 | 78.0 | 123.4 | 154.9 | 353.7 |
| 2.6 to 5.2 | 2.5 | 42.1 | 90.1 | 167.5 | 207.3 | 275.6 |
| 5.2 to 7.8 | 2.9 | 52.3 | 129.5 | 204.2 | 265.5 | 250.5 |
| 7.8 to 10.4 | 2.9 | 57.0 | 134.2 | 217.1 | 287.3 | 205.1 |
| 10.4 to 12.9 | 2.3 | 45.2 | 105.7 | 168.8 | 233.8 | 142.5 |
| 12.9 to 15.5 | 2.1 | 36.4 | 87.7 | 140.2 | 192.1 | 102.3 |
| 15.5 to 18.1 | 1.9 | 26.7 | 64.6 | 108.1 | 143.0 | 67.6 |
| 18.1 to 20.7 | 2.0 | 21.4 | 51.4 | 87.7 | 124.1 | 50.6 |
| 20.7 to 23.3 | 1.9 | 21.0 | 49.3 | 84.9 | 115.3 | 45.1 |
| 23.3 to 25.9 | 2.3 | 19.4 | 48.0 | 78.0 | 110.2 | 38.5 |
| 25.9 to 28.5 | 2.1 | 15.6 | 39.8 | 68.0 | 96.4 | 32.0 |
| 28.5 to 31.1 | 2.3 | 14.0 | 35.0 | 60.6 | 81.9 | 27.2 |
| 31.1 to 33.7 | 2.6 | 13.9 | 35.0 | 60.8 | 83.1 | 24.2 |
| 33.7 to 36.3 | 2.9 | 13.1 | 33.9 | 59.6 | 82.6 | 23.0 |
| 36.3 to 38.8 | 3.9 | 14.4 | 35.7 | 66.2 | 93.5 | 27.0 |
| 38.8 to 41.4 | 2.4 | 7.9 | 21.1 | 39.1 | 55.9 | 16.3 |
| 41.4 to 44.0 | 1.5 | 5.4 | 14.4 | 25.2 | 35.3 | 10.3 |
| 44.0 to 46.6 | 1.2 | 4.6 | 12.7 | 23.8 | 34.0 | 10.2 |
| 46.6 to 49.2 | 1.1 | 5.1 | 12.8 | 22.1 | 32.7 | 10.1 |
| 51.8 to 54.4 | 0.3 | 2.5 | 6.3 | 11.1 | 17.2 | 5.0 |
| 59.6 to 62.2 | 0.4 | 4.0 | 10.4 | 18.2 | 25.3 | 8.1 |
| 62.2 to 64.7 | 0.3 | 3.3 | 7.9 | 14.9 | 21.2 | 6.7 |
| 64.7 to 67.3 | 0.4 | 3.8 | 9.8 | 17.3 | 24.8 | 7.0 |
| 67.3 to 69.9 | 0.2 | 1.9 | 4.9 | 8.2 | 11.9 | 3.2 |
| 69.9 to 72.5 | 0.2 | 1.6 | 3.9 | 6.9 | 9.9 | 2.9 |
| 72.5 to 75.1 | 0.2 | 1.6 | 4.2 | 7.7 | 10.4 | 3.1 |
| 75.1 to 77.7 | 0.5 | 1.7 | 4.9 | 8.6 | 12.8 | 3.3 |
| 77.7 to 80.3 | 0.7 | 2.4 | 6.1 | 11.8 | 17.0 | 4.8 |
| 80.3 to 82.9 | 0.3 | 1.0 | 2.3 | 4.1 | 6.3 | 1.7 |
| 85.5 to 88.0 | 0.5 | 3.1 | 8.1 | 13.3 | 20.1 | 3.7 |
| 88.0 to 90.6 | 0.8 | 3.3 | 8.6 | 14.8 | 21.5 | 4.7 |
| 90.6 to 93.2 | 0.2 | 1.0 | 2.6 | 4.5 | 6.2 | 1.5 |
| 93.2 to 95.8 | 0.1 | 0.3 | 0.7 | 1.6 | 2.2 | 0.5 |
| 95.8 to 98.4 | 0.2 | 1.0 | 2.6 | 4.1 | 6.1 | 1.5 |
| 98.4 to 101.0 | 0.1 | 0.3 | 0.8 | 1.8 | 2.3 | 0.5 |
| 101.0 to 103.6 | 0.1 | 0.8 | 2.3 | 3.1 | 5.3 | 1.2 |
| 103.6 to 106.2 | 0.1 | 0.8 | 1.8 | 3.6 | 4.8 | 1.1 |
| 106.2 to 108.8 | 0.0 | 0.0 | 0.1 | 0.2 | 0.2 | 0.1 |

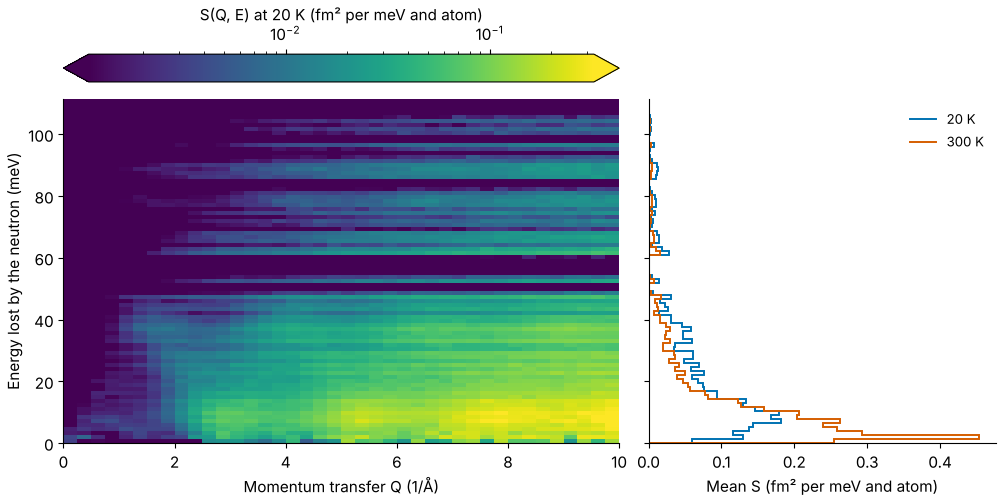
The coherent one-phonon scattering by a powder of S6 at 20 K (left, on a logarithmic scale), and its mean over Q from 2 to 10 1/Å at two temperatures (right). The speckle comes from sampling 100 vectors in each shell of Q.

These are the peaks of the mean spectrum at 20 K. A peak is a bin, 1.29 meV wide, that stands over three combined standard errors above the dip between it and any higher one. The search starts after the first bin that lies wholly above 0.1 THz, and at most the ten highest are listed.

| Energy (meV) | THz | S (fm² per meV and atom) | Standard error of S over ten batches of directions |
| --- | --- | --- | --- |
| 7.1 | 1.72 | 0.1823 | ±0.0022 |
| 9.7 | 2.35 | 0.1796 | ±0.0017 |
| 22.7 | 5.48 | 0.0759 | ±0.0009 |
| 25.2 | 6.11 | 0.0694 | ±0.0009 |
| 29.1 | 7.04 | 0.0615 | ±0.0006 |
| 33.0 | 7.98 | 0.0602 | ±0.0006 |
| 36.9 | 8.92 | 0.0585 | ±0.0005 |
| 43.4 | 10.49 | 0.0262 | ±0.0003 |
| 47.3 | 11.43 | 0.0307 | ±0.0002 |
| 61.5 | 14.87 | 0.0284 | ±0.0002 |

### Limits

As a test, six supercells were drawn from the harmonic phonons' own distribution of displacements, with zero-point motion. This is the rms force that the harmonic constants miss in them, as a share of the whole, at the first of 100, 300 and 600 K where it passes 40%. The test's supercell is smaller than the phonons', and has harmonic constants of its own. A large share need not shift an element's mean frequency much.

| T (K) | All atoms of S6 | F | V | Sb | Ce |
| --- | --- | --- | --- | --- | --- |
| 600 | 47% | 50% | 46% | 34% | 41% |

The bars cover the sampling alone. Incoherent scattering, absorption, scattering by several phonons and the modes' widths are left out, as is which Q and E an instrument can reach. With the force constants interpolated between the supercell's own wave vectors, S6 has imaginary modes down to 0.05i THz, which are left out of any sum that meets them. They may be artefacts of that interpolation. In S6 47% of the rms force at 600 K isn't harmonic, so its values at that temperature and above are rough. No separate long-range electric term is added to the phonons, so the splitting of longitudinal from transverse optical modes is missing at Γ and rough near it. The potential has no spins, and magnetic scattering is left out.

## Powder patterns and thermal motion of polymorph S6

DFT here is VASP in r²SCAN+rVV10.

The phonons here are calculated in the learned interatomic potential that was used for the structure search.

A powder pattern is how a laboratory would recognise the phase. The lines' places follow from the cell by Bragg's law, λ = 2d sin θ, and their strengths from the structure factor F = Σ f·exp(−2π² g·U·g)·exp(2πi g·r), summed over the atoms. Here g is the reciprocal vector of length 1/d, r an atom's place, U its tensor of mean square displacements, and f its scattering strength. For X-rays f starts at the atomic number and falls with sin θ/λ, and for neutrons it's a fixed length, which doesn't grow with the atomic number. Both come from standard tables for neutral, natural atoms. The wavelength is set to λ = 1.5406 Å (copper Kα₁) throughout.

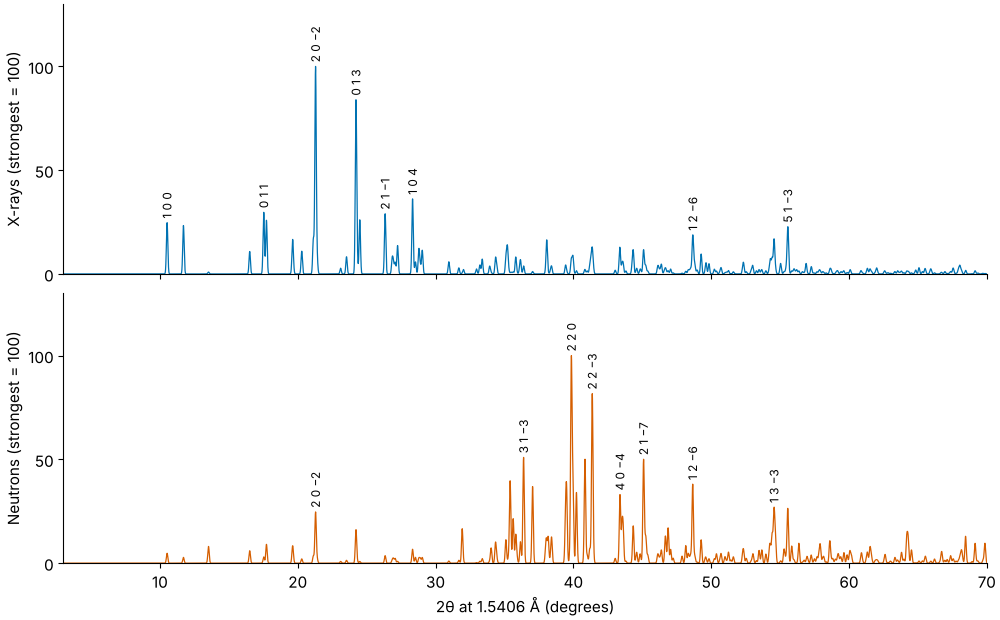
The calculated powder pattern of S6, for X-rays (top) and neutrons (bottom). Lines are given a full width of 0.12°, and some strong peaks are labelled, in the conventional cell of S6, by the reflection that adds the most at their top.

### Polymorph S6

DFT's static cell, in Pc, has a = 8.465, b = 5.316 and c = 15.709 Å, with α = 90.0°, β = 106.0° and γ = 90.0°. The thermal strain comes from the learned potential's phonons in twelve strained cells. To first order it is the elastic compliance times Σ E·γ/V, where E is a mode's energy with its zero-point part, γ its Grüneisen tensor and V the volume. At 300 K that gives 2.91%, 0.89% and −0.30% along a, b and c. The cell then has a = 8.710, b = 5.363 and c = 15.661 Å, with α = 90.0°, β = 105.3° and γ = 90.0°, which is 3.9% larger in volume. The fractional coordinates are left as DFT's.

#### Thermal motion

An atom of mass m has U = Σ E·e·e*/(m·ω²), averaged over the mesh's wave vectors and summed over the branches, where E is a mode's energy with its zero-point part and e the atom's part of its eigenvector. These come from the learned potential's harmonic phonons, on a mesh of 12×8×4. A finite mesh misses a little of the longest waves' motion. At 300 K the distinct sites have the following, in Å², with B = 8π²U for the mean.

| Element and Wyckoff letter | x | y | z | Least U | Middle | Greatest | Mean U | B |
| --- | --- | --- | --- | --- | --- | --- | --- | --- |
| F a | 0.1760 | 0.9232 | 0.6745 | 0.0099 | 0.0186 | 0.0510 | 0.0265 | 2.09 |
| F a | 0.0560 | 0.7474 | 0.8004 | 0.0201 | 0.0258 | 0.0386 | 0.0282 | 2.22 |
| F a | 0.5883 | 0.3337 | 0.5279 | 0.0141 | 0.0477 | 0.0633 | 0.0417 | 3.29 |
| F a | 0.5871 | 0.6999 | 0.6555 | 0.0183 | 0.0235 | 0.0642 | 0.0353 | 2.79 |
| F a | 0.9042 | 0.4470 | 0.4530 | 0.0125 | 0.0189 | 0.0318 | 0.0210 | 1.66 |
| F a | 0.0523 | 0.2448 | 0.8833 | 0.0164 | 0.0176 | 0.0215 | 0.0185 | 1.46 |
| F a | 0.7943 | 0.9738 | 0.8279 | 0.0129 | 0.0283 | 0.0320 | 0.0244 | 1.93 |
| F a | 0.8318 | 0.1120 | 0.6520 | 0.0168 | 0.0202 | 0.0404 | 0.0258 | 2.04 |
| F a | 0.5214 | 0.2047 | 0.6817 | 0.0229 | 0.0416 | 0.0508 | 0.0384 | 3.03 |
| F a | 0.3091 | 0.5326 | 0.8906 | 0.0094 | 0.0157 | 0.0301 | 0.0184 | 1.45 |
| F a | 0.2148 | 0.0617 | 0.4992 | 0.0095 | 0.0208 | 0.0331 | 0.0211 | 1.67 |
| F a | 0.8680 | 0.5580 | 0.6221 | 0.0153 | 0.0192 | 0.0382 | 0.0242 | 1.91 |
| F a | 0.2263 | 0.5754 | 0.5364 | 0.0103 | 0.0171 | 0.0309 | 0.0194 | 1.53 |
| F a | 0.2957 | 0.0522 | 0.8456 | 0.0096 | 0.0167 | 0.0288 | 0.0184 | 1.45 |
| F a | 0.6316 | 0.3358 | 0.8925 | 0.0159 | 0.0344 | 0.0388 | 0.0297 | 2.35 |
| F a | 0.7953 | 0.4341 | 0.7750 | 0.0111 | 0.0226 | 0.0301 | 0.0213 | 1.68 |
| F a | 0.4784 | 0.1680 | 0.9982 | 0.0159 | 0.0283 | 0.0295 | 0.0246 | 1.94 |
| F a | 0.1982 | 0.4431 | 0.7116 | 0.0095 | 0.0185 | 0.0516 | 0.0265 | 2.10 |
| F a | 0.4533 | 0.7295 | 0.7861 | 0.0165 | 0.0324 | 0.0453 | 0.0314 | 2.48 |
| F a | 0.8890 | 0.0703 | 0.9950 | 0.0111 | 0.0202 | 0.0348 | 0.0220 | 1.74 |
| V a | 0.2782 | 0.2331 | 0.9477 | 0.0082 | 0.0088 | 0.0167 | 0.0112 | 0.89 |
| V a | 0.2473 | 0.7373 | 0.7801 | 0.0083 | 0.0089 | 0.0216 | 0.0129 | 1.02 |
| V a | 0.8231 | 0.2480 | 0.8886 | 0.0101 | 0.0126 | 0.0169 | 0.0132 | 1.04 |
| Sb a | 0.6829 | 0.3896 | 0.6486 | 0.0112 | 0.0191 | 0.0253 | 0.0185 | 1.46 |
| Ce a | 0.0596 | 0.2517 | 0.5781 | 0.0073 | 0.0086 | 0.0221 | 0.0126 | 1.00 |

| T (K) | Mean U of F | Mean U of V | Mean U of Sb | Mean U of Ce |
| --- | --- | --- | --- | --- |
| 0 | 0.0049 | 0.0018 | 0.0017 | 0.0013 |
| 100 | 0.0100 | 0.0047 | 0.0064 | 0.0045 |
| 200 | 0.0177 | 0.0085 | 0.0124 | 0.0085 |
| 300 | 0.0259 | 0.0125 | 0.0185 | 0.0126 |
| 400 | 0.0341 | 0.0165 | 0.0246 | 0.0168 |
| 600 | 0.0507 | 0.0245 | 0.0369 | 0.0251 |
| 900 | 0.0758 | 0.0367 | 0.0553 | 0.0377 |

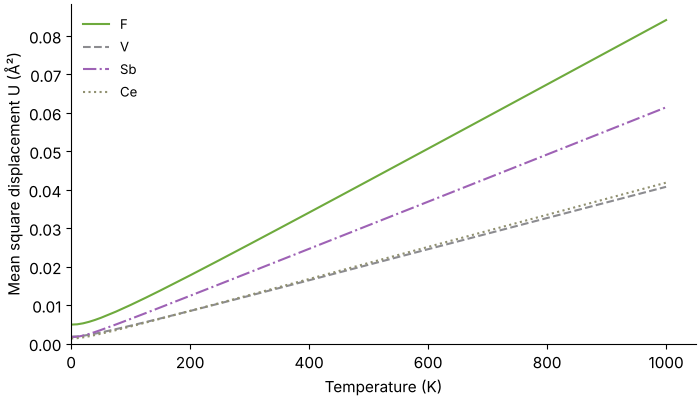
The harmonic mean square displacement along one direction in S6, averaged over directions and over each element's atoms. What remains at 0 K is zero-point motion.

#### The strongest X-ray line, worked through

For 0 1 3, d = 3.6707 Å, so 2θ = 24.23° and sin θ/λ = 0.1362 per Å. Each element's sum is over its atoms in the calculated cell of 50, and holds their phases and thermal factors.

| Element | f (electrons) | Sum, real part | Imaginary part |
| --- | --- | --- | --- |
| F | 7.78 | 3.106 | 1.275 |
| V | 19.14 | 4.995 | 1.148 |
| Sb | 44.94 | 0.419 | 1.175 |
| Ce | 50.50 | 1.966 | −0.196 |

Adding f times each sum gives |F| = 249.3 electrons. The line's strength is |F|² times the number of equivalent reflections, 4, times the Lorentz and polarisation factor (1 + cos²2θ)/(sin²θ·cos θ) = 42.5. Neutrons have the same form without the factor 1 + cos²2θ.

#### Lines

From 2θ = 3.1° to 70°, 249 distinct reflections reach 1% of the strongest for X-rays or for neutrons. These are the 150 strongest. Reflections that overlap are listed apart.

| h k l | d (Å) | 2θ (°) | Equivalents | X-ray F (electrons) | X-ray strength (strongest = 100) | Neutron F (fm) | Neutron strength (strongest = 100) |
| --- | --- | --- | --- | --- | --- | --- | --- |
| 1 0 0 | 8.4005 | 10.52 | 2 | 81.9 | 29.8 | 10.2 | 5.0 |
| 0 0 2 | 7.5525 | 11.71 | 2 | 88.6 | 28.1 | 8.7 | 2.9 |
| 1 0 −2 | 6.5409 | 13.53 | 2 | 20.4 | 1.1 | 17.1 | 8.5 |
| 0 1 0 | 5.3629 | 16.52 | 2 | 85.6 | 13.0 | 17.9 | 6.3 |
| 0 1 1 | 5.0538 | 17.53 | 4 | 106.6 | 35.7 | 9.5 | 3.2 |
| 1 0 2 | 4.9981 | 17.73 | 2 | 142.3 | 31.1 | 23.7 | 9.5 |
| 1 1 0 | 4.5203 | 19.62 | 4 | 80.3 | 16.1 | 15.8 | 7.0 |
| 1 1 −1 | 4.5102 | 19.67 | 4 | 46.3 | 5.3 | 9.5 | 2.5 |
| 0 1 2 | 4.3726 | 20.29 | 4 | 75.3 | 13.2 | 9.1 | 2.1 |
| 2 0 0 | 4.2002 | 21.14 | 2 | 136.5 | 19.9 | 17.2 | 3.6 |
| 1 1 1 | 4.1707 | 21.29 | 4 | 153.4 | 49.6 | 19.4 | 8.9 |
| 2 0 −2 | 4.1682 | 21.30 | 2 | 259.6 | 70.9 | 37.8 | 17.0 |
| 1 1 −2 | 4.1471 | 21.41 | 4 | 63.4 | 8.4 | 9.3 | 2.0 |
| 1 0 −4 | 3.8450 | 23.11 | 2 | 61.2 | 3.3 | 9.3 | 0.9 |
| 0 0 4 | 3.7762 | 23.54 | 2 | 108.1 | 10.0 | 12.1 | 1.4 |
| 0 1 3 | 3.6707 | 24.23 | 4 | 249.3 | 100.0 | 30.1 | 16.9 |
| 1 1 2 | 3.6563 | 24.32 | 4 | 64.4 | 6.6 | 6.0 | 0.7 |
| 1 1 −3 | 3.6299 | 24.50 | 4 | 141.4 | 31.4 | 6.8 | 0.8 |
| 2 1 −1 | 3.3805 | 26.34 | 4 | 160.9 | 34.9 | 15.5 | 3.8 |
| 2 0 2 | 3.3173 | 26.85 | 2 | 113.8 | 8.4 | 13.4 | 1.4 |
| 2 1 0 | 3.3067 | 26.94 | 4 | 70.6 | 6.4 | 12.1 | 2.2 |
| 2 1 −2 | 3.2911 | 27.07 | 4 | 72.0 | 6.6 | 12.5 | 2.3 |
| 2 0 −4 | 3.2704 | 27.25 | 2 | 161.9 | 16.5 | 11.1 | 0.9 |
| 1 1 3 | 3.1485 | 28.32 | 4 | 73.6 | 6.3 | 9.1 | 1.1 |
| 1 0 4 | 3.1473 | 28.33 | 2 | 254.6 | 37.4 | 29.4 | 5.9 |
| 1 1 −4 | 3.1248 | 28.54 | 4 | 78.5 | 7.0 | 14.7 | 2.9 |
| 2 1 1 | 3.0984 | 28.79 | 4 | 112.7 | 14.2 | 13.6 | 2.5 |
| 0 1 4 | 3.0876 | 28.89 | 4 | 65.5 | 4.8 | 13.3 | 2.3 |
| 2 1 −3 | 3.0727 | 29.04 | 4 | 111.7 | 13.7 | 14.7 | 2.8 |
| 3 0 −2 | 2.8858 | 30.96 | 2 | 121.6 | 7.1 | 13.6 | 1.1 |
| 2 1 2 | 2.8212 | 31.69 | 4 | 62.2 | 3.5 | 11.4 | 1.4 |
| 3 0 0 | 2.8002 | 31.93 | 2 | 26.5 | 0.3 | 56.3 | 17.4 |
| 1 1 −5 | 2.6949 | 33.22 | 4 | 79.6 | 5.2 | 9.6 | 0.9 |
| 0 2 0 | 2.6814 | 33.39 | 2 | 145.6 | 8.6 | 21.3 | 2.3 |
| 0 2 1 | 2.6401 | 33.93 | 4 | 75.6 | 4.5 | 9.5 | 0.9 |
| 0 1 5 | 2.6321 | 34.03 | 4 | 32.7 | 0.8 | 28.0 | 7.6 |
| 1 0 −6 | 2.6085 | 34.35 | 2 | 152.5 | 8.9 | 45.8 | 10.1 |
| 3 0 −4 | 2.6021 | 34.44 | 2 | 97.1 | 3.6 | 23.2 | 2.6 |
| 1 2 0 | 2.5544 | 35.10 | 4 | 82.6 | 5.0 | 33.8 | 10.5 |
| 1 2 −1 | 2.5526 | 35.13 | 4 | 82.9 | 5.0 | 12.8 | 1.5 |
| 3 1 −1 | 2.5466 | 35.21 | 4 | 140.4 | 14.3 | 1.0 | 0.0 |
| 2 1 3 | 2.5328 | 35.41 | 4 | 23.9 | 0.4 | 67.4 | 41.2 |
| 0 0 6 | 2.5175 | 35.63 | 2 | 57.0 | 1.1 | 70.8 | 22.5 |
| 2 1 −5 | 2.5048 | 35.82 | 4 | 118.0 | 9.7 | 39.6 | 13.9 |
| 3 1 0 | 2.4822 | 36.16 | 4 | 76.4 | 4.0 | 32.2 | 9.1 |
| 1 2 −2 | 2.4810 | 36.18 | 4 | 70.7 | 3.4 | 14.6 | 1.8 |
| 3 1 −3 | 2.4673 | 36.38 | 4 | 67.1 | 3.0 | 74.2 | 47.4 |
| 2 0 −6 | 2.4656 | 36.41 | 2 | 71.6 | 1.7 | 40.1 | 6.9 |
| 3 0 2 | 2.4250 | 37.04 | 2 | 65.9 | 1.4 | 96.5 | 38.8 |
| 0 2 3 | 2.3667 | 37.99 | 4 | 38.2 | 0.9 | 26.9 | 5.8 |
| 1 2 2 | 2.3629 | 38.05 | 4 | 20.7 | 0.3 | 31.5 | 7.9 |
| 3 1 1 | 2.3624 | 38.06 | 4 | 127.7 | 9.9 | 13.1 | 1.4 |
| 1 1 5 | 2.3614 | 38.08 | 4 | 125.4 | 9.6 | 4.2 | 0.1 |
| 1 2 −3 | 2.3557 | 38.17 | 4 | 25.9 | 0.4 | 40.4 | 12.9 |
| 3 1 −4 | 2.3411 | 38.42 | 4 | 83.0 | 4.1 | 40.0 | 12.5 |
| 2 2 −1 | 2.2833 | 39.43 | 4 | 92.2 | 4.8 | 53.4 | 21.3 |
| 0 1 6 | 2.2789 | 39.51 | 4 | 47.3 | 1.3 | 66.5 | 32.8 |
| 2 1 4 | 2.2652 | 39.76 | 4 | 19.5 | 0.2 | 26.0 | 5.0 |
| 2 2 0 | 2.2601 | 39.85 | 4 | 121.4 | 8.1 | 116.9 | 100.0 |
| 2 2 −2 | 2.2551 | 39.95 | 4 | 81.0 | 3.6 | 44.2 | 14.2 |
| 1 0 6 | 2.2534 | 39.98 | 2 | 158.9 | 6.9 | 86.0 | 26.9 |
| 2 1 −6 | 2.2402 | 40.22 | 4 | 59.0 | 1.9 | 70.6 | 35.8 |
| 1 2 3 | 2.2076 | 40.84 | 4 | 63.4 | 2.1 | 85.3 | 50.9 |
| 1 2 −4 | 2.1994 | 41.00 | 4 | 58.3 | 1.8 | 24.2 | 4.1 |
| 2 2 1 | 2.1901 | 41.18 | 4 | 83.9 | 3.6 | 31.1 | 6.7 |
| 3 1 −5 | 2.1852 | 41.28 | 4 | 86.8 | 3.8 | 4.4 | 0.1 |
| 2 2 −3 | 2.1810 | 41.36 | 4 | 158.9 | 12.8 | 86.2 | 50.8 |
| 3 0 −6 | 2.1803 | 41.38 | 2 | 26.7 | 0.2 | 98.6 | 33.2 |
| 4 0 −2 | 2.1773 | 41.44 | 2 | 126.0 | 4.0 | 42.4 | 6.1 |
| 2 2 2 | 2.0854 | 43.36 | 4 | 120.5 | 6.6 | 1.0 | 0.0 |
| 4 0 −4 | 2.0841 | 43.38 | 2 | 203.3 | 9.4 | 104.7 | 34.5 |
| 1 1 6 | 2.0774 | 43.53 | 4 | 105.3 | 5.0 | 52.9 | 17.5 |
| 2 2 −4 | 2.0736 | 43.61 | 4 | 109.8 | 5.4 | 50.8 | 16.1 |
| 3 1 3 | 2.0445 | 44.27 | 4 | 99.1 | 4.3 | 6.5 | 0.3 |
| 1 2 4 | 2.0411 | 44.35 | 4 | 170.7 | 12.6 | 55.7 | 18.8 |
| 2 1 5 | 2.0300 | 44.60 | 4 | 83.8 | 3.0 | 28.7 | 4.9 |
| 3 1 −6 | 2.0198 | 44.84 | 4 | 68.8 | 2.0 | 26.9 | 4.3 |
| 3 0 4 | 2.0095 | 45.08 | 2 | 189.9 | 7.5 | 92.0 | 24.9 |
| 2 1 −7 | 2.0084 | 45.11 | 4 | 125.7 | 6.6 | 69.8 | 28.6 |
| 0 2 5 | 2.0054 | 45.18 | 4 | 62.4 | 1.6 | 23.9 | 3.4 |
| 0 1 7 | 2.0019 | 45.26 | 4 | 93.3 | 3.6 | 43.7 | 11.1 |
| 4 1 −3 | 1.9961 | 45.40 | 4 | 62.7 | 1.6 | 26.3 | 4.0 |
| 3 2 −1 | 1.9668 | 46.11 | 4 | 89.7 | 3.2 | 24.9 | 3.5 |
| 1 0 −8 | 1.9560 | 46.38 | 2 | 146.4 | 4.2 | 39.9 | 4.5 |
| 2 0 6 | 1.9446 | 46.67 | 2 | 101.8 | 2.0 | 65.7 | 12.0 |
| 3 2 0 | 1.9367 | 46.87 | 4 | 69.8 | 1.9 | 56.9 | 17.8 |
| 3 2 −3 | 1.9296 | 47.06 | 4 | 86.6 | 2.8 | 35.7 | 7.0 |
| 4 0 2 | 1.8981 | 47.89 | 2 | 49.1 | 0.4 | 36.6 | 3.5 |
| 0 0 8 | 1.8881 | 48.16 | 2 | 92.6 | 1.5 | 58.2 | 8.9 |
| 4 0 −6 | 1.8746 | 48.53 | 2 | 126.2 | 2.8 | 37.1 | 3.6 |
| 1 2 −6 | 1.8697 | 48.66 | 4 | 237.4 | 19.8 | 87.3 | 39.3 |
| 3 2 −4 | 1.8674 | 48.72 | 4 | 127.7 | 5.7 | 15.5 | 1.2 |
| 4 1 −5 | 1.8641 | 48.82 | 4 | 118.3 | 4.9 | 25.9 | 3.5 |
| 1 1 7 | 1.8479 | 49.27 | 4 | 184.0 | 11.6 | 48.4 | 11.8 |
| 0 2 6 | 1.8354 | 49.63 | 4 | 133.2 | 6.0 | 19.5 | 1.9 |
| 2 2 4 | 1.8282 | 49.84 | 4 | 121.4 | 4.9 | 13.5 | 0.9 |
| 2 1 −8 | 1.8097 | 50.38 | 4 | 71.0 | 1.6 | 31.2 | 4.7 |
| 3 2 2 | 1.7986 | 50.72 | 4 | 105.1 | 3.5 | 31.1 | 4.6 |
| 4 1 2 | 1.7893 | 51.00 | 4 | 43.2 | 0.6 | 25.9 | 3.2 |
| 0 1 8 | 1.7810 | 51.26 | 4 | 79.5 | 2.0 | 34.3 | 5.6 |
| 4 1 −6 | 1.7696 | 51.61 | 4 | 63.9 | 1.3 | 26.1 | 3.2 |
| 1 0 8 | 1.7461 | 52.36 | 2 | 180.9 | 4.9 | 47.5 | 5.2 |
| 1 3 1 | 1.7261 | 53.01 | 4 | 127.6 | 4.7 | 24.2 | 2.6 |
| 5 0 −4 | 1.7122 | 53.47 | 2 | 133.4 | 2.5 | 54.0 | 6.4 |
| 3 2 3 | 1.7061 | 53.68 | 4 | 84.5 | 2.0 | 37.9 | 6.3 |
| 2 2 5 | 1.6976 | 53.97 | 4 | 81.5 | 1.8 | 32.5 | 4.6 |
| 4 2 −2 | 1.6902 | 54.22 | 4 | 88.9 | 2.2 | 38.0 | 6.2 |
| 4 1 3 | 1.6881 | 54.30 | 4 | 167.4 | 7.7 | 39.7 | 6.8 |
| 0 3 3 | 1.6846 | 54.42 | 4 | 171.4 | 8.0 | 55.0 | 13.0 |
| 4 2 −1 | 1.6818 | 54.52 | 4 | 74.8 | 1.5 | 34.6 | 5.1 |
| 1 3 −3 | 1.6806 | 54.56 | 4 | 216.8 | 12.7 | 59.2 | 15.0 |
| 5 0 0 | 1.6801 | 54.58 | 2 | 206.6 | 5.8 | 60.0 | 7.7 |
| 4 2 −3 | 1.6777 | 54.66 | 4 | 101.6 | 2.8 | 54.0 | 12.4 |
| 4 1 −7 | 1.6674 | 55.03 | 4 | 140.0 | 5.2 | 14.4 | 0.9 |
| 1 1 8 | 1.6603 | 55.28 | 4 | 67.8 | 1.2 | 39.3 | 6.5 |
| 4 2 0 | 1.6534 | 55.54 | 4 | 140.2 | 5.1 | 23.3 | 2.3 |
| 5 1 −3 | 1.6529 | 55.55 | 4 | 216.2 | 12.1 | 67.5 | 18.9 |
| 1 1 −9 | 1.6519 | 55.59 | 4 | 208.4 | 11.3 | 39.3 | 6.4 |
| 4 2 −4 | 1.6455 | 55.82 | 4 | 54.6 | 0.8 | 29.1 | 3.5 |
| 2 3 0 | 1.6448 | 55.85 | 4 | 59.4 | 0.9 | 35.8 | 5.3 |
| 5 1 −4 | 1.6311 | 56.36 | 4 | 82.7 | 1.7 | 49.8 | 10.1 |
| 2 3 1 | 1.6173 | 56.89 | 4 | 155.0 | 5.9 | 8.7 | 0.3 |
| 4 2 −5 | 1.5970 | 57.68 | 4 | 72.3 | 1.2 | 28.5 | 3.2 |
| 3 2 −7 | 1.5933 | 57.82 | 4 | 82.4 | 1.6 | 34.5 | 4.6 |
| 3 1 6 | 1.5910 | 57.91 | 4 | 75.8 | 1.4 | 46.7 | 8.5 |
| 2 2 6 | 1.5742 | 58.59 | 4 | 16.5 | 0.1 | 33.7 | 4.3 |
| 2 3 2 | 1.5737 | 58.61 | 4 | 13.7 | 0.0 | 29.5 | 3.3 |
| 2 0 8 | 1.5736 | 58.62 | 2 | 145.7 | 2.4 | 43.4 | 3.6 |
| 2 0 −10 | 1.5585 | 59.24 | 2 | 38.1 | 0.2 | 43.2 | 3.5 |
| 4 2 2 | 1.5492 | 59.63 | 4 | 82.4 | 1.5 | 37.8 | 5.3 |
| 0 2 8 | 1.5438 | 59.86 | 4 | 62.1 | 0.8 | 33.7 | 4.2 |
| 5 1 −6 | 1.5396 | 60.04 | 4 | 51.3 | 0.6 | 32.8 | 4.0 |
| 4 2 −6 | 1.5364 | 60.18 | 4 | 9.8 | 0.0 | 30.6 | 3.4 |
| 3 3 −2 | 1.5197 | 60.91 | 4 | 42.1 | 0.4 | 33.6 | 4.1 |
| 3 0 −10 | 1.5060 | 61.52 | 2 | 151.9 | 2.4 | 46.9 | 3.9 |
| 1 1 9 | 1.5051 | 61.57 | 4 | 38.6 | 0.3 | 30.9 | 3.4 |
| 3 2 −8 | 1.4954 | 62.01 | 4 | 122.3 | 3.0 | 17.0 | 1.0 |
| 4 2 3 | 1.4821 | 62.63 | 4 | 68.1 | 0.9 | 33.3 | 3.8 |
| 1 2 −9 | 1.4574 | 63.81 | 4 | 77.1 | 1.1 | 36.1 | 4.4 |
| 3 1 −10 | 1.4499 | 64.18 | 4 | 45.1 | 0.4 | 36.2 | 4.4 |
| 2 2 −9 | 1.4497 | 64.19 | 4 | 79.8 | 1.2 | 48.4 | 7.8 |
| 5 2 −1 | 1.4480 | 64.28 | 4 | 52.1 | 0.5 | 53.7 | 9.6 |
| 6 0 −4 | 1.4429 | 64.53 | 2 | 75.4 | 0.5 | 61.7 | 6.3 |
| 3 3 −5 | 1.4321 | 65.08 | 4 | 140.9 | 3.6 | 18.2 | 1.1 |
| 1 3 6 | 1.4005 | 66.74 | 4 | 8.0 | 0.0 | 31.1 | 3.1 |
| 5 2 1 | 1.3887 | 67.38 | 4 | 63.7 | 0.7 | 31.6 | 3.1 |
| 1 1 10 | 1.3751 | 68.14 | 4 | 53.2 | 0.5 | 35.9 | 4.0 |
| 4 1 −10 | 1.3695 | 68.46 | 4 | 82.3 | 1.1 | 62.1 | 11.8 |
| 3 1 8 | 1.3574 | 69.15 | 4 | 65.3 | 0.7 | 41.3 | 5.1 |
| 5 2 2 | 1.3453 | 69.86 | 4 | 7.4 | 0.0 | 54.2 | 8.7 |

### Limits

As a test, six supercells were drawn from the harmonic phonons' own distribution of displacements, with zero-point motion. This is the rms force that the harmonic constants miss in them, as a share of the whole, at the first of 100, 300 and 600 K where it passes 40%. The test's supercell is smaller than the phonons', and has harmonic constants of its own. A large share need not shift an element's mean frequency much.

| T (K) | All atoms of S6 | F | V | Sb | Ce |
| --- | --- | --- | --- | --- | --- |
| 600 | 47% | 50% | 46% | 34% | 41% |

Texture, absorption, anomalous scattering and diffuse scattering are left out. The neutron pattern is the nuclei's alone, with no magnetic lines. With the force constants interpolated between the supercell's own wave vectors, S6 has imaginary modes down to 0.05i THz, which are left out of any sum that meets them. They may be artefacts of that interpolation. In S6 47% of the rms force at 600 K isn't harmonic, so its values at that temperature and above are rough. No separate long-range electric term is added to the phonons, so the splitting of longitudinal from transverse optical modes is missing at Γ and rough near it.

DFT did not finish relaxing S6, so its peaks' angles, and their shifts in the learned potential's cell, are for a cell that isn't at DFT's minimum.

## Local structure and the atoms' vibrations of polymorph S6

The phonons here are calculated in the learned interatomic potential that was used for the structure search.

Total scattering and X-ray absorption fine structure see distances between atoms, blurred by vibration. Neighbours tend to move together, so the blur is less than their separate motions would give. For two atoms joined by the unit vector d, the mean square relative displacement is σ² = d·U₁·d + d·U₂·d − 2⟨(d·u₁)(d·u₂)⟩, where U is an atom's own mean square displacement and the last term is summed over all the phonons with their phases.

### Polymorph S6

The phonons are the learned potential's, from a supercell of 2900 atoms and a mesh of 12×8×4 wave vectors. Distances are those of its static structure, with no thermal expansion.

#### Near contacts

Each row is a set of contacts that symmetry makes equal, in the first shell of its two elements. Two elements are listed if their shortest distance is within 1.25 times the larger of their nearest-neighbour distances. A shell ends at the widest gap in their distances that begins within 1.35 times the shortest. σ² is in Å². The last column is the share of the two atoms' separate motion at 300 K that their moving together removes.

| Pair | Length (Å) | In the primitive cell | σ² at 20 K | σ² at 100 K | σ² at 200 K | σ² at 300 K | σ² at 450 K | σ² at 600 K | Correlation |
| --- | --- | --- | --- | --- | --- | --- | --- | --- | --- |
| V–F | 1.677 | 2 | 0.0015 | 0.0015 | 0.0015 | 0.0016 | 0.0018 | 0.0020 | 95% |
| V–F | 1.700 | 2 | 0.0017 | 0.0017 | 0.0017 | 0.0018 | 0.0021 | 0.0025 | 94% |
| V–F | 1.713 | 2 | 0.0017 | 0.0017 | 0.0018 | 0.0019 | 0.0022 | 0.0026 | 93% |
| V–F | 1.713 | 2 | 0.0016 | 0.0016 | 0.0016 | 0.0017 | 0.0019 | 0.0022 | 96% |
| V–F | 1.727 | 2 | 0.0016 | 0.0016 | 0.0017 | 0.0018 | 0.0020 | 0.0023 | 96% |
| V–F | 1.850 | 2 | 0.0022 | 0.0022 | 0.0023 | 0.0026 | 0.0032 | 0.0039 | 89% |
| V–F | 1.860 | 2 | 0.0023 | 0.0024 | 0.0025 | 0.0029 | 0.0036 | 0.0045 | 85% |
| V–F | 1.865 | 2 | 0.0023 | 0.0023 | 0.0025 | 0.0028 | 0.0035 | 0.0043 | 85% |
| V–F | 1.868 | 2 | 0.0023 | 0.0023 | 0.0025 | 0.0028 | 0.0035 | 0.0043 | 85% |
| V–F | 1.874 | 2 | 0.0023 | 0.0024 | 0.0026 | 0.0030 | 0.0038 | 0.0047 | 83% |
| V–F | 1.875 | 2 | 0.0023 | 0.0024 | 0.0025 | 0.0029 | 0.0036 | 0.0045 | 84% |
| V–F | 1.891 | 2 | 0.0026 | 0.0026 | 0.0030 | 0.0035 | 0.0046 | 0.0058 | 89% |
| V–F | 1.898 | 2 | 0.0024 | 0.0025 | 0.0028 | 0.0033 | 0.0042 | 0.0053 | 83% |
| V–F | 1.908 | 2 | 0.0026 | 0.0027 | 0.0030 | 0.0036 | 0.0047 | 0.0060 | 86% |
| V–F | 1.959 | 2 | 0.0027 | 0.0029 | 0.0033 | 0.0041 | 0.0054 | 0.0069 | 79% |
| V–F | 1.990 | 2 | 0.0030 | 0.0032 | 0.0038 | 0.0048 | 0.0065 | 0.0083 | 86% |
| V–F | 1.997 | 2 | 0.0030 | 0.0032 | 0.0038 | 0.0048 | 0.0064 | 0.0082 | 76% |
| V–F | 2.004 | 2 | 0.0028 | 0.0030 | 0.0035 | 0.0042 | 0.0057 | 0.0072 | 81% |
| Sb–F | 1.836 | 2 | 0.0014 | 0.0014 | 0.0015 | 0.0015 | 0.0018 | 0.0021 | 96% |
| Sb–F | 1.848 | 2 | 0.0015 | 0.0015 | 0.0015 | 0.0016 | 0.0019 | 0.0022 | 97% |
| Sb–F | 1.851 | 2 | 0.0015 | 0.0015 | 0.0015 | 0.0016 | 0.0019 | 0.0022 | 94% |
| Sb–F | 1.912 | 2 | 0.0018 | 0.0018 | 0.0019 | 0.0021 | 0.0026 | 0.0032 | 95% |
| Sb–F | 1.922 | 2 | 0.0018 | 0.0018 | 0.0020 | 0.0022 | 0.0027 | 0.0033 | 95% |
| Sb–F | 1.944 | 2 | 0.0019 | 0.0019 | 0.0021 | 0.0023 | 0.0029 | 0.0036 | 91% |
| Ce–F | 2.313 | 2 | 0.0031 | 0.0033 | 0.0043 | 0.0057 | 0.0079 | 0.0102 | 79% |
| Ce–F | 2.318 | 2 | 0.0027 | 0.0030 | 0.0039 | 0.0050 | 0.0069 | 0.0089 | 79% |
| Ce–F | 2.333 | 2 | 0.0028 | 0.0031 | 0.0040 | 0.0052 | 0.0071 | 0.0092 | 78% |
| Ce–F | 2.374 | 2 | 0.0029 | 0.0033 | 0.0045 | 0.0059 | 0.0083 | 0.0107 | 73% |
| Ce–F | 2.405 | 2 | 0.0032 | 0.0037 | 0.0050 | 0.0067 | 0.0094 | 0.0123 | 77% |
| Ce–F | 2.427 | 2 | 0.0034 | 0.0041 | 0.0059 | 0.0080 | 0.0113 | 0.0148 | 72% |
| Ce–F | 2.539 | 2 | 0.0043 | 0.0054 | 0.0082 | 0.0114 | 0.0164 | 0.0216 | 65% |
| Ce–F | 2.596 | 2 | 0.0050 | 0.0066 | 0.0104 | 0.0147 | 0.0214 | 0.0283 | 62% |

Where a shell is narrow, a measurement sees its thermal σ² and the static variance of its lengths added together. By kind, and split at any gap of over 0.2 Å, these are:

| Pair | Contacts in the primitive cell | Mean length (Å) | Static variance (Å²) | Thermal σ² at 20 K (Å²) | At 300 K | Range of lengths (Å) | Range of σ² at 300 K |
| --- | --- | --- | --- | --- | --- | --- | --- |
| V–F | 36 | 1.854 | 0.0106 | 0.0023 | 0.0030 | 1.677 to 2.004 | 0.0016 to 0.0048 |
| Sb–F | 12 | 1.885 | 0.0018 | 0.0016 | 0.0019 | 1.836 to 1.944 | 0.0015 to 0.0023 |
| Ce–F | 16 | 2.413 | 0.0096 | 0.0034 | 0.0078 | 2.313 to 2.596 | 0.0050 to 0.0147 |

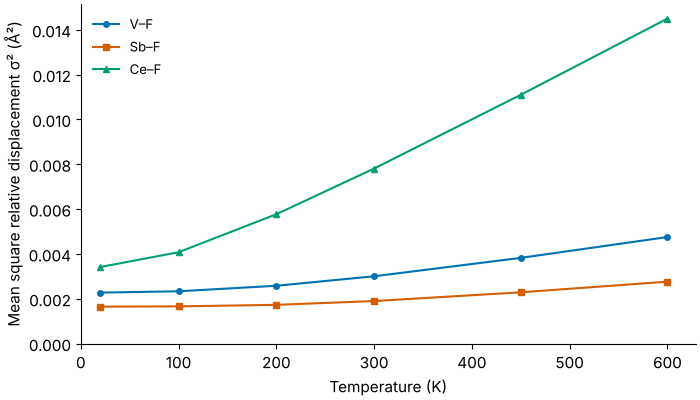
The mean σ² of each kind of near contact in S6. A stiff bond has a small value that rises slowly.

#### Pair distribution

Every pair within 13.5 Å adds a Gaussian of variance σ² at its distance. With ρᵢⱼ(r) the pairs of two elements per Å and per atom, each counted from both of its atoms, ρ the atoms per Å³ and w an element's weight, G(r) = Σ wᵢ·wⱼ·ρᵢⱼ(r)/(⟨w⟩²·r) − 4πr·ρ. Here ρ = 1/13.963. For X-rays w is taken as the atomic number, and for neutrons it is the natural element's scattering length in pymatgen's table. That length is negative for V, whose pairs with the other elements give negative peaks. At 300 K, in 1/Å²:

| r (Å) | X-rays | neutrons |
| --- | --- | --- |
| 1.20 | −1.08 | −1.08 |
| 1.30 | −1.17 | −1.17 |
| 1.40 | −1.26 | −1.26 |
| 1.50 | −1.35 | −1.35 |
| 1.60 | −1.30 | −1.45 |
| 1.70 | 0.57 | −1.71 |
| 1.80 | 1.48 | −0.77 |
| 1.90 | 4.25 | −0.13 |
| 2.00 | 0.08 | −1.50 |
| 2.10 | −1.63 | −1.90 |
| 2.20 | −1.50 | −1.73 |
| 2.30 | 0.09 | −0.77 |
| 2.40 | 0.57 | 0.66 |
| 2.50 | 0.23 | 2.84 |
| 2.60 | 0.28 | 4.79 |
| 2.70 | −0.20 | 4.34 |
| 2.80 | −1.05 | 2.23 |
| 2.90 | −1.62 | 0.71 |
| 3.00 | −1.89 | 0.00 |
| 3.10 | −2.08 | −0.46 |
| 3.20 | −2.20 | −0.85 |
| 3.30 | −2.21 | −1.12 |
| 3.40 | −2.01 | −1.16 |
| 3.50 | −1.59 | −1.25 |
| 3.60 | 0.01 | −1.10 |
| 3.70 | 2.25 | −0.57 |
| 3.80 | 1.13 | −0.22 |
| 3.90 | 0.26 | −0.58 |
| 4.00 | 2.00 | −0.59 |
| 4.10 | 3.36 | −0.44 |
| 4.20 | 1.64 | −0.48 |
| 4.30 | −0.10 | −0.70 |
| 4.40 | −0.62 | −0.81 |
| 4.50 | −0.60 | −0.58 |
| 4.60 | −0.35 | −0.08 |
| 4.70 | −0.16 | 0.38 |
| 4.80 | −0.10 | 0.72 |
| 4.90 | 0.00 | 0.99 |
| 5.00 | 0.17 | 1.18 |
| 5.10 | 0.43 | 1.29 |
| 5.20 | 1.11 | 1.41 |
| 5.30 | 2.00 | 1.49 |
| 5.40 | 1.82 | 1.26 |
| 5.50 | 0.89 | 0.63 |
| 5.60 | 0.22 | −0.11 |
| 5.70 | −0.12 | −0.66 |
| 5.80 | −0.25 | −0.91 |
| 5.90 | −0.42 | −0.96 |
| 6.00 | −0.99 | −1.05 |
| 6.10 | −1.48 | −1.08 |
| 6.20 | −1.53 | −0.98 |
| 6.30 | −1.28 | −0.72 |
| 6.40 | −0.88 | −0.35 |
| 6.50 | −0.54 | 0.00 |
| 6.60 | −0.38 | 0.23 |
| 6.70 | −0.29 | 0.30 |
| 6.80 | 0.06 | 0.27 |
| 6.90 | 0.58 | 0.24 |
| 7.00 | 0.81 | 0.30 |
| 7.10 | 0.69 | 0.45 |
| 7.20 | 0.39 | 0.51 |
| 7.30 | 0.09 | 0.29 |
| 7.40 | −0.11 | −0.03 |
| 7.50 | −0.36 | −0.21 |
| 7.60 | −0.64 | −0.18 |
| 7.70 | −0.77 | 0.00 |
| 7.80 | −0.69 | 0.17 |
| 7.90 | −0.77 | 0.20 |
| 8.00 | −0.87 | 0.13 |

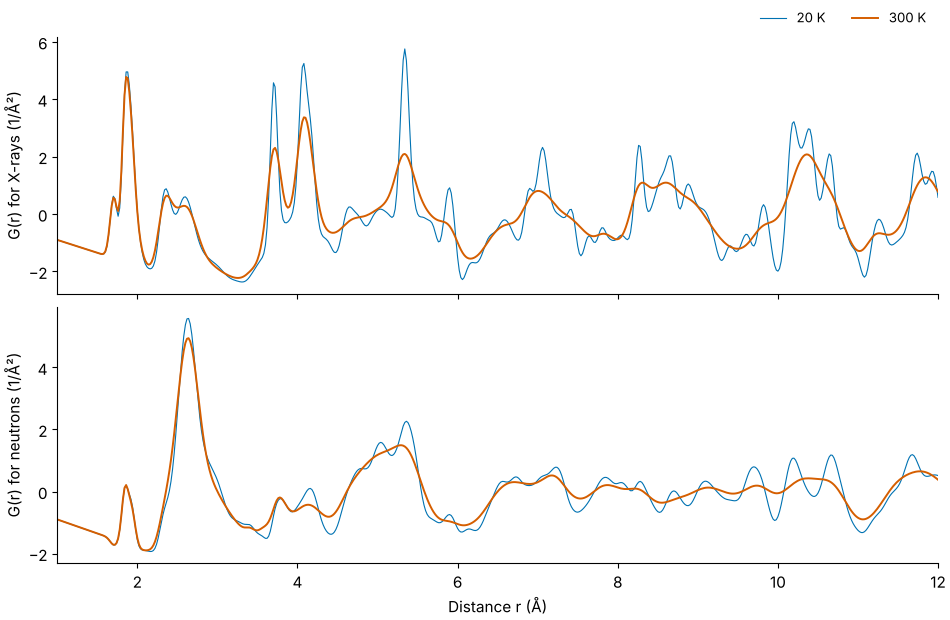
The reduced pair distribution function of S6 at 20 and 300 K, weighted for X-rays and for neutrons. The peaks' widths come from harmonic vibration alone, with no instrument's blur.

#### Kinetic energies and isotopes

An atom's kinetic energy K is half of its share of every mode's energy, and its mean force constant is its mass times its mean square angular frequency. K exceeds the classical 3kT/2 by an amount that, when hot, goes as the force constant over the mass, so among one element's sites the stiffest draws the heavy isotopes most. Modes too soft to count elsewhere are given their classical energy here. For a nominal isotope one unit heavier than the element's mean mass m, whether or not it has one, ln β = (K/kT − 3/2)/(m + 1), to first order in the mass. For the first site below at 300 K that is (46.493/25.852 − 1.5)/(19.00 + 1) = 14.92×10⁻³. Between two phases at equilibrium the difference of their 1000 ln β is the vibrational part of the fractionation, per thousand. In the heaviest elements the nucleus's size matters more.

| Element | Atoms | Nearest neighbour (Å) | K at 20 K (meV) | K at 300 K | K at 600 K | Force constant (N/m) | 1000 ln β at 300 K | At 600 K |
| --- | --- | --- | --- | --- | --- | --- | --- | --- |
| F | 2 | 1.865 | 26.718 | 46.493 | 81.660 | 127 | 14.92 | 3.97 |
| F | 2 | 1.727 | 29.752 | 49.517 | 83.530 | 188 | 20.77 | 5.78 |
| F | 2 | 1.851 | 30.314 | 49.681 | 83.566 | 188 | 21.09 | 5.81 |
| F | 2 | 1.836 | 31.949 | 50.522 | 84.064 | 204 | 22.72 | 6.29 |
| F | 2 | 1.908 | 26.832 | 46.110 | 81.424 | 119 | 14.18 | 3.74 |
| F | 2 | 1.891 | 30.526 | 47.936 | 82.412 | 149 | 17.71 | 4.70 |
| F | 2 | 1.713 | 29.960 | 49.313 | 83.400 | 184 | 20.38 | 5.65 |
| F | 2 | 1.912 | 30.824 | 48.645 | 82.847 | 164 | 19.08 | 5.12 |
| F | 2 | 1.848 | 30.178 | 49.606 | 83.528 | 187 | 20.94 | 5.78 |
| F | 2 | 1.874 | 30.686 | 48.218 | 82.589 | 155 | 18.26 | 4.87 |
| F | 2 | 1.875 | 28.080 | 47.050 | 81.957 | 136 | 16.00 | 4.26 |
| F | 2 | 1.922 | 31.239 | 48.645 | 82.826 | 163 | 19.09 | 5.10 |
| F | 2 | 1.860 | 27.480 | 46.567 | 81.686 | 127 | 15.07 | 3.99 |
| F | 2 | 1.898 | 31.079 | 48.446 | 82.713 | 159 | 18.70 | 4.99 |
| F | 2 | 1.700 | 29.255 | 49.306 | 83.430 | 185 | 20.36 | 5.68 |
| F | 2 | 1.944 | 32.796 | 49.328 | 83.187 | 174 | 20.41 | 5.45 |
| F | 2 | 1.677 | 31.545 | 50.893 | 84.439 | 219 | 23.43 | 6.66 |
| F | 2 | 1.868 | 27.702 | 46.929 | 81.893 | 134 | 15.77 | 4.19 |
| F | 2 | 1.713 | 29.251 | 49.541 | 83.590 | 190 | 20.82 | 5.84 |
| F | 2 | 1.850 | 27.967 | 47.011 | 81.943 | 135 | 15.93 | 4.24 |
| V | 2 | 1.677 | 35.405 | 51.617 | 84.603 | 591 | 9.56 | 2.62 |
| V | 2 | 1.713 | 34.212 | 51.315 | 84.489 | 583 | 9.34 | 2.58 |
| V | 2 | 1.700 | 34.121 | 51.249 | 84.416 | 575 | 9.29 | 2.55 |
| Sb | 2 | 1.836 | 23.236 | 46.620 | 81.864 | 863 | 2.47 | 0.68 |
| Ce | 2 | 2.313 | 13.048 | 40.685 | 78.530 | 218 | 0.52 | 0.13 |

### Limits

As a test, six supercells were drawn from the harmonic phonons' own distribution of displacements, with zero-point motion. This is the rms force that the harmonic constants miss in them, as a share of the whole, at the first of 100, 300 and 600 K where it passes 40%. The test's supercell is smaller than the phonons', and has harmonic constants of its own. A large share need not shift an element's mean frequency much.

| T (K) | All atoms of S6 | F | V | Sb | Ce |
| --- | --- | --- | --- | --- | --- |
| 600 | 47% | 50% | 46% | 34% | 41% |

The motion is harmonic, so the peaks are symmetric. These values have no error bar of their own. With the force constants interpolated between the supercell's own wave vectors, S6 has imaginary modes down to 0.05i THz, which are left out of any sum that meets them. They may be artefacts of that interpolation. The potential has no spins, so magnetic order, its heat capacity and its coupling to the lattice are left out. In S6 47% of the rms force at 600 K isn't harmonic, so its values at that temperature and above are rough. No separate long-range electric term is added to the phonons, so the splitting of longitudinal from transverse optical modes is missing at Γ and rough near it.

## Optical properties of CeV3SbF20 in polymorph S6

It is one ordered structure, in space group Pc.

#### Set-up

The cell has 50 atoms, and these vectors in Å, which fix the axes x, y and z and all fractional coordinates: a₁ = (0.0000, -5.3158, 0.0000); a₂ = (-8.4647, 0.0000, 0.0000); a₃ = (-4.1250, 0.0000, -15.0972). The ground state is that of r²SCAN+rVV10 in VASP, at 600 eV on a 3×2×1 mesh, with 412 valence electrons. A Hubbard U − J of 3.7 eV on the d shell of V and 3.5 eV on the f shell of Ce is added, as calculated in VASP for this composition (for V chosen within the range tried to match HSE06's gap; for Ce chosen within the range tried to match HSE06's moment), and the structure is kept as it was relaxed, without a U and with the relaxation's own spins. The spins are in the lowest collinear order that was found for a cell of 50 atoms, with opposed sublattices.

```
       N       E                     dE             d eps       ncg     rms          rms(c)
DAV:   1    -0.463707188956E+03   -0.46371E+03   -0.11854E-02  6882   0.579E-01    0.240E-01
DAV:   2    -0.463707299876E+03   -0.11092E-03   -0.11353E-03  6339   0.201E-01    0.251E-01
DAV:   3    -0.463707326793E+03   -0.26917E-04   -0.16796E-04  3711   0.133E-01    0.309E-01
DAV:   4    -0.463707318226E+03    0.85675E-05   -0.66823E-05  3369   0.202E-01    0.102E-01
DAV:   5    -0.463707323561E+03   -0.53353E-05   -0.66788E-05  3261   0.925E-02
   1 F= -.46370732E+03 E0= -.46370732E+03  d E =-.105449E-50  mag=    -0.0000
```

Its density was then held while many empty bands were found on other meshes. ε₂ is the sum of the squared dipoles of all the vertical transitions at each energy, broadened by Gaussians of 0.1 eV, since tetrahedra need too much memory in so large a cell. This treats electrons and holes as independent, so it has no excitons, no local fields and no transitions that need a phonon. These are the optical run's main settings.

```
ENCUT = 600
NBANDS = 403
ISMEAR = 0
SIGMA = 0.1
ISPIN = 2
LDAU = True
LDAUL = -1 2 -1 3
LDAUU = 0.0 3.7 0.0 3.5
METAGGA = R2SCAN
LUSE_VDW = True
BPARAM = 11.95
CPARAM = 0.0093
ICHARG = 11
LOPTICS = True
OMEGAMAX = 120
NEDOS = 12001
CSHIFT = 1e-06
```

#### Convergence

On the 3×1×1 mesh VASP's real part begins with the static tensor:

```
  frequency dependent      REAL DIELECTRIC FUNCTION (independent particle, no local field effects) density-density
     E(ev)        X           Y           Z
    0.000000    2.728022    2.425404    2.411217
```

On the 4×2×1 mesh VASP's real part begins with the static tensor:

```
  frequency dependent      REAL DIELECTRIC FUNCTION (independent particle, no local field effects) density-density
     E(ev)        X           Y           Z
    0.000000    2.721085    2.424821    2.410573
```

| Mesh | Distinct points | Bands | Complete to (eV) | Least direct gap (eV) | ε₁(0) along x | Along y | Along z | Mean |
| --- | --- | --- | --- | --- | --- | --- | --- | --- |
| 3×1×1 | 2 | 420 | 26.09 | 1.219 | 2.728 | 2.425 | 2.411 | 2.521 |
| 4×2×1 | 6 | 420 | 26.01 | 1.219 | 2.721 | 2.425 | 2.410 | 2.519 |

A run is complete up to its top band's lowest level, measured from the valence top. VASP rounds the number of bands up to suit its processors, so two meshes can have unlike numbers. The finer mesh is the one used from here on. As a check, the static limit was also summed directly from the dipoles at the mesh's points, as ε = 1 + (8π e²/V) Σ w r²/ΔE, where r² is the squared dipole as a mean over x, y and z, with e² = 14.400 eV Å, V = 679.33 Å³ and w each point's weight with its spins. That gives 2.519, against 2.519 from VASP. Up to 24 eV, where both runs are complete, this sum is 2.376 on the coarser mesh and 2.373 on the finer. The table shows how this sum and the oscillator strengths build up with the transitions' energy.

| Up to (eV) | ε₁(0) so far | Electrons' worth of strength |
| --- | --- | --- |
| 2 | 1.009 | 0.01 |
| 3 | 1.012 | 0.02 |
| 4 | 1.020 | 0.06 |
| 5 | 1.056 | 0.46 |
| 6 | 1.225 | 2.95 |
| 7 | 1.382 | 6.20 |
| 8 | 1.536 | 10.47 |
| 9 | 1.693 | 16.08 |
| 10 | 1.814 | 21.40 |
| 12 | 1.947 | 29.27 |
| 14 | 2.060 | 38.63 |
| 16 | 2.125 | 45.72 |
| 18 | 2.182 | 53.87 |
| 20 | 2.241 | 64.30 |
| 22 | 2.302 | 77.78 |
| 24 | 2.373 | 96.05 |
| 26 | 2.428 | 112.95 |
| 28 | 2.463 | 125.28 |
| 30 | 2.483 | 133.71 |
| all | 2.519 | 165.18 |

A complete set of bands would give about the cell's 412 electrons, so 247 are missing, all in transitions above 26.01 eV. One electron's strength at the energy ΔE adds (4π e² ħ²/mV)/ΔE² = 2.03 eV²/ΔE² to the static permittivity. So the permittivity here is too low, by at most 247 × 2.03/26.01² = 0.74, and by less as far as those transitions lie higher.

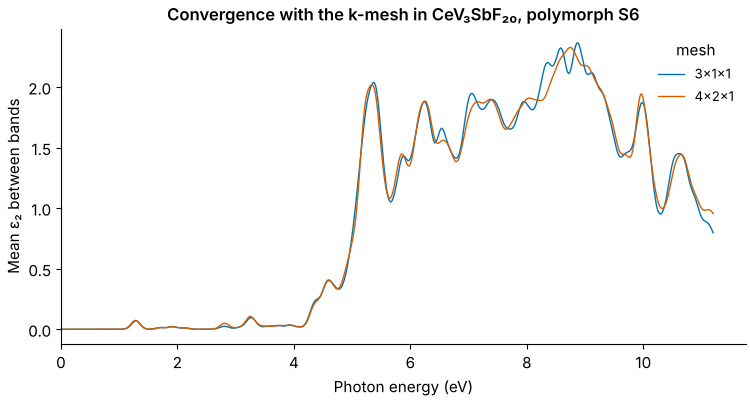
The mean ε₂ of transitions between bands on each k-mesh, as calculated, with no shift and no further smoothing.

#### The gap

The band edges were sought on the finer mesh and in a further run at the held density, at Γ and at the points where the band edges lay without a U. These are VASP's levels in eV round the gap, where the edges and the least direct gap lie. The two spins have the same levels, so either stands for both.

```
 spin component 1
 k-point     2 :       0.3333    0.5000    0.0000
  band No.  band energies     occupation
    205      -0.4574      1.00000
    206       1.0726      1.00000
    207       2.3235      0.00000
    208       2.3552      0.00000
 spin component 1
 k-point     1 :       0.0000    0.0000    0.0000
  band No.  band energies     occupation
    205      -0.5201      1.00000
    206       1.0717      1.00000
    207       2.2903      0.00000
    208       2.3680      0.00000
```

So r²SCAN+rVV10+U has the valence top at (0.333, 0.5, 0) and the conduction bottom at Γ, and its gap is 2.2903 − 1.0726 = 1.218 eV. The least direct gap is 1.219 eV, at Γ.

A semilocal functional tends to make gaps too narrow, so the levels were calculated again in the hybrid HSE06, with no U. A gap needs fewer k-points than a spectrum does. It was run at 500 eV on a 3×2×1 mesh, with the points where the band edges lay without a U added at no weight where the mesh lacks them. r²SCAN+U was run first with the same settings and no rVV10, to give the starting orbitals and a gap to compare with.

```
 spin component 1
 k-point     3 :       0.0000    0.5000    0.0000
  band No.  band energies     occupation
    205      -0.5330      1.00000
    206       1.0683      1.00000
    207       2.3052      0.00000
    208       2.3626      0.00000
 spin component 1
 k-point     1 :       0.0000    0.0000    0.0000
  band No.  band energies     occupation
    205      -0.5253      1.00000
    206       1.0666      1.00000
    207       2.2897      0.00000
    208       2.3672      0.00000
```

Its gap is 2.2897 − 1.0683 = 1.221 eV, and its least direct gap among these few points 1.223 eV. The hybrid then took these settings and cycles.

```
ENCUT = 500
NBANDS = 232
ISPIN = 2
GGA = PE
LHFCALC = True
HFSCREEN = 0.20787
PRECFOCK = Fast
```

```
       N       E                     dE             d eps       ncg     rms          rms(c)
DAV:   1    -0.386643018028E+03   -0.38664E+03   -0.56324E+00  6472   0.179E+01    0.428E+00
DAV:   2    -0.386729092741E+03   -0.86075E-01   -0.75255E-01  7296   0.812E+00    0.285E+00
DAV:   3    -0.386738867979E+03   -0.97752E-02   -0.13796E-01  7384   0.339E+00    0.221E+00
DAV:   4    -0.386742132920E+03   -0.32649E-02   -0.37608E-02  7040   0.175E+00    0.162E+00
DAV:   5    -0.386742171438E+03   -0.38518E-04   -0.98861E-03  5112   0.101E+00    0.125E+00
DAV:   6    -0.386741793139E+03    0.37830E-03   -0.18405E-03  2848   0.626E-01    0.935E-01
DAV:   7    -0.386741559495E+03    0.23364E-03   -0.10672E-03  2768   0.419E-01
   1 F= -.38674156E+03 E0= -.38674156E+03  d E =-.945858E-49  mag=    -0.0000
```

These are its levels at every point that was run, in spin 1, and in spin 2 where its last digits set a gap.

```
 spin component 1
 k-point     1 :       0.0000    0.0000    0.0000
  band No.  band energies     occupation
    205      -0.8068      1.00000
    206       1.0600      1.00000
    207       2.4162      0.00000
    208       2.4992      0.00000
 k-point     2 :       0.3333    0.0000    0.0000
  band No.  band energies     occupation
    205      -0.7522      1.00000
    206       1.0587      1.00000
    207       2.4313      0.00000
    208       2.4941      0.00000
 k-point     3 :       0.0000    0.5000    0.0000
  band No.  band energies     occupation
    205      -0.8104      1.00000
    206       1.0619      1.00000
    207       2.4343      0.00000
    208       2.4941      0.00000
 k-point     4 :       0.3333    0.5000    0.0000
  band No.  band energies     occupation
    205      -0.7554      1.00000
    206       1.0603      1.00000
    207       2.4523      0.00000
    208       2.4849      0.00000
 spin component 2
 k-point     1 :       0.0000    0.0000    0.0000
  band No.  band energies     occupation
    205      -0.8069      1.00000
    206       1.0601      1.00000
    207       2.4162      0.00000
    208       2.4991      0.00000
```

The valence top lies at (0, 0.5, 0) and the conduction bottom at Γ, so the gap is 2.4162 − 1.0619 = 1.354 eV. Among these points the least direct gap is 1.356 eV, at Γ. At the same settings the hybrid thus changes the gap by +0.133 eV. Those settings, with no rVV10, a lower cutoff and fewer points, take the gap from r²SCAN+rVV10+U's 1.218 to 1.221 eV, which no error bar here covers. Against the gap of the spectrum's own bands, HSE06's lies 1.3543 − 1.2177 = 0.1366 eV higher. Moving all their empty levels up by that puts their least direct gap at 1.219 + 0.137 = 1.36 eV.

HSE06's gap in this composition was used in choosing U, so the two gaps aren't independent.

For an error bar both were run again on a 2×1×1 mesh. First r²SCAN+U, then HSE06:

```
 spin component 1
 k-point     1 :       0.0000    0.0000    0.0000
  band No.  band energies     occupation
    205      -0.5205      1.00000
    206       1.0812      1.00000
    207       2.2863      0.00000
    208       2.3664      0.00000
```

```
 spin component 1
 k-point     3 :       0.3333    0.5000    0.0000
  band No.  band energies     occupation
    205      -0.7317      1.00000
    206       1.0844      1.00000
    207       2.4488      0.00000
    208       2.4809      0.00000
 spin component 1
 k-point     1 :       0.0000    0.0000    0.0000
  band No.  band energies     occupation
    205      -0.8005      1.00000
    206       1.0770      1.00000
    207       2.4177      0.00000
    208       2.5034      0.00000
```

Here the gaps are 2.2863 − 1.0812 = 1.205 eV and 2.4177 − 1.0844 = 1.333 eV, so the hybrid's change is +0.128 eV. HSE06's gaps on the two meshes differ by |1.3543 − 1.3333| = 0.0210 eV.

Heavy atoms' orbitals make up part of the band edges, so r²SCAN+U was also run with spinors and spin–orbit coupling, self-consistently on a 2×2×1 mesh with the points where the band edges lay without a U added, and with the spins along z. These are the edges without the coupling, and then with it, where each level holds one electron.

```
 spin component 1
 k-point     3 :       0.0000    0.5000    0.0000
  band No.  band energies     occupation
    205      -0.5331      1.00000
    206       1.0656      1.00000
    207       2.3056      0.00000
    208       2.3623      0.00000
 spin component 1
 k-point     1 :       0.0000    0.0000    0.0000
  band No.  band energies     occupation
    205      -0.5253      1.00000
    206       1.0640      1.00000
    207       2.2902      0.00000
    208       2.3669      0.00000
```

```
 k-point     3 :       0.0000    0.5000    0.0000
  band No.  band energies     occupation
    409      -0.5294      1.00000
    410      -0.5273      1.00000
    411       1.0849      1.00000
    412       1.0909      1.00000
    413       2.2941      0.00000
    414       2.3035      0.00000
    415       2.3536      0.00000
    416       2.3644      0.00000
 k-point     1 :       0.0000    0.0000    0.0000
  band No.  band energies     occupation
    409      -0.5216      1.00000
    410      -0.5194      1.00000
    411       1.0833      1.00000
    412       1.0902      1.00000
    413       2.2798      0.00000
    414       2.2883      0.00000
    415       2.3571      0.00000
    416       2.3684      0.00000
```

The gap goes from 2.2902 − 1.0656 = 1.225 eV to 2.2798 − 1.0909 = 1.189 eV, a change of -0.036 eV. Added to HSE06's gap, that gives 1.32 eV. The spectrum below leaves the coupling out.

#### Which transitions are allowed

A transition's oscillator strength along an axis is f = ΔE |r|² / (ħ²/2m), with r the dipole between its two states, read from VASP's file WAVEDER. It is added up over degenerate levels, for one spin. ħ²/2m is 3.810 eV Å². Here and below, physical constants are CODATA's. V1 is the highest filled band and C1 the lowest empty one. Here a transition counts as allowed if f reaches 0.05 along some axis, as forbidden if it stays under 0.001, and as weak in between. These are the lowest at the points of the further run, among those from at most the 11 highest filled bands to at most the 7 lowest empty ones, with r²SCAN+rVV10+U's own energies.

At Γ:

| ΔE (eV) | From | To | r² along x, y, z (Å²) | f along x | f along y | f along z | Kind |
| --- | --- | --- | --- | --- | --- | --- | --- |
| 1.219 | V1 (Ce f 98%) | C1 (V d 84% and F p 15%) | 0.0022, 0.0004, 0.0019 | 0.0007 | 0.0001 | 0.0006 | forbidden |
| 1.296 | V1 (Ce f 98%) | C2 (V d 83% and F p 16%) | 0.0043, 0.0115, 0.0033 | 0.0015 | 0.0039 | 0.0011 | weak |
| 1.692 | V1 (Ce f 98%) | C3 (V d 84% and F p 15%) | 0.0006, 0.0005, 0.0049 | 0.0003 | 0.0002 | 0.0022 | weak |
| 1.884 | V1 (Ce f 98%) | C4 (V d 83% and F p 16%) | 0.0002, 0.0001, 0.0032 | 0.0001 | 0.0000 | 0.0016 | weak |
| 1.921 | V1 (Ce f 98%) | C5 (V d 83% and F p 15%) | 0.0001, 0.0023, 0.0009 | 0.0001 | 0.0012 | 0.0004 | weak |
| 2.018 | V1 (Ce f 98%) | C6 (V d 80% and F p 18%) | 0.0007, 0.0000, 0.0000 | 0.0004 | 0.0000 | 0.0000 | forbidden |
| 2.117 | V1 (Ce f 98%) | C7 (V d 85% and F p 14%) | 0.0000, 0.0015, 0.0004 | 0.0000 | 0.0008 | 0.0002 | forbidden |
| 2.810 | V2 (V d 64% and F p 35%) | C1 (V d 84% and F p 15%) | 0.0003, 0.0003, 0.0028 | 0.0003 | 0.0002 | 0.0021 | weak |
| 2.888 | V2 (V d 64% and F p 35%) | C2 (V d 83% and F p 16%) | 0.0030, 0.0002, 0.0003 | 0.0022 | 0.0001 | 0.0002 | weak |
| 3.208 | V3 (V d 72% and F p 27%) | C1 (V d 84% and F p 15%) | 0.0000, 0.0000, 0.0000 | 0.0000 | 0.0000 | 0.0000 | forbidden |

At (0.333, 0.5, 0):

| ΔE (eV) | From | To | r² along x, y, z (Å²) | f along x | f along y | f along z | Kind |
| --- | --- | --- | --- | --- | --- | --- | --- |
| 1.251 | V1 (Ce f 98%) | C1 (V d 83% and F p 16%) | 0.0018, 0.0034, 0.0009 | 0.0006 | 0.0011 | 0.0003 | weak |
| 1.283 | V1 (Ce f 98%) | C2 (V d 83% and F p 16%) | 0.0093, 0.0059, 0.0043 | 0.0031 | 0.0020 | 0.0015 | weak |
| 1.695 | V1 (Ce f 98%) | C3 (V d 84% and F p 15%) | 0.0002, 0.0018, 0.0017 | 0.0001 | 0.0008 | 0.0008 | forbidden |
| 1.869 | V1 (Ce f 98%) | C4 (V d 83% and F p 16%) | 0.0005, 0.0019, 0.0016 | 0.0002 | 0.0009 | 0.0008 | forbidden |
| 1.946 | V1 (Ce f 98%) | C5 (V d 82% and F p 16%) | 0.0007, 0.0006, 0.0019 | 0.0004 | 0.0003 | 0.0010 | forbidden |
| 2.023 | V1 (Ce f 98%) | C6 (V d 80% and F p 18%) | 0.0010, 0.0001, 0.0003 | 0.0005 | 0.0000 | 0.0001 | forbidden |
| 2.125 | V1 (Ce f 98%) | C7 (V d 85% and F p 14%) | 0.0001, 0.0004, 0.0004 | 0.0001 | 0.0002 | 0.0002 | forbidden |
| 2.781 | V2 (V d 62% and F p 37%) | C1 (V d 83% and F p 16%) | 0.0153, 0.0001, 0.0013 | 0.0112 | 0.0001 | 0.0009 | weak |
| 2.813 | V2 (V d 62% and F p 37%) | C2 (V d 83% and F p 16%) | 0.0084, 0.0002, 0.0003 | 0.0062 | 0.0001 | 0.0003 | weak |
| 3.053 | V3 (V d 67% and F p 33%) | C1 (V d 83% and F p 16%) | 0.0000, 0.0000, 0.0001 | 0.0000 | 0.0000 | 0.0001 | forbidden |

At (0.333, 0, 0):

| ΔE (eV) | From | To | r² along x, y, z (Å²) | f along x | f along y | f along z | Kind |
| --- | --- | --- | --- | --- | --- | --- | --- |
| 1.235 | V1 (Ce f 98%) | C1 (V d 84% and F p 15%) | 0.0010, 0.0034, 0.0005 | 0.0003 | 0.0011 | 0.0002 | weak |
| 1.292 | V1 (Ce f 98%) | C2 (V d 83% and F p 16%) | 0.0069, 0.0072, 0.0050 | 0.0024 | 0.0024 | 0.0017 | weak |
| 1.715 | V1 (Ce f 98%) | C3 (V d 83% and F p 15%) | 0.0002, 0.0014, 0.0018 | 0.0001 | 0.0006 | 0.0008 | forbidden |
| 1.870 | V1 (Ce f 98%) | C4 (V d 83% and F p 16%) | 0.0003, 0.0018, 0.0014 | 0.0001 | 0.0009 | 0.0007 | forbidden |
| 1.949 | V1 (Ce f 98%) | C5 (V d 83% and F p 16%) | 0.0001, 0.0009, 0.0022 | 0.0001 | 0.0004 | 0.0011 | weak |
| 2.021 | V1 (Ce f 98%) | C6 (V d 80% and F p 18%) | 0.0014, 0.0001, 0.0003 | 0.0007 | 0.0000 | 0.0001 | forbidden |
| 2.115 | V1 (Ce f 98%) | C7 (V d 85% and F p 14%) | 0.0000, 0.0001, 0.0008 | 0.0000 | 0.0001 | 0.0004 | forbidden |
| 2.755 | V2 (V d 62% and F p 37%) | C1 (V d 84% and F p 15%) | 0.0015, 0.0002, 0.0030 | 0.0011 | 0.0002 | 0.0022 | weak |
| 2.813 | V2 (V d 62% and F p 37%) | C2 (V d 83% and F p 16%) | 0.0043, 0.0002, 0.0002 | 0.0032 | 0.0001 | 0.0001 | weak |
| 3.034 | V3 (V d 66% and F p 33%) | C1 (V d 84% and F p 15%) | 0.0000, 0.0000, 0.0000 | 0.0000 | 0.0000 | 0.0000 | forbidden |

The lowest transition, at Γ, goes from Ce f 98% to V d 84% and F p 15%. It is forbidden. None of the transitions listed is allowed.

#### The spectrum

These are rows of VASP's imaginary part, every 0.1 eV and then every 0.5, on the 4×2×1 mesh, from just under the gap, before any shift.

```
  frequency dependent IMAGINARY DIELECTRIC FUNCTION (independent particle, no local field effects) density-density
     E(ev)      X         Y         Z
    1.000000    0.000106    0.000097    0.000057
    1.100000    0.005314    0.005411    0.002827
    1.200000    0.048026    0.053174    0.026434
    1.300000    0.077381    0.090635    0.044855
    1.400000    0.020090    0.024532    0.012156
    1.500000    0.000848    0.001207    0.001236
    1.600000    0.001270    0.004271    0.011654
    1.700000    0.003140    0.012079    0.026956
    1.800000    0.003665    0.013796    0.021525
    1.900000    0.009302    0.021586    0.032111
    2.000000    0.012977    0.011448    0.019422
    2.100000    0.007016    0.010040    0.015789
    2.200000    0.001674    0.007031    0.011165
    2.300000    0.000217    0.000815    0.001426
    2.400000    0.000534    0.000083    0.000669
    2.500000    0.000617    0.000086    0.000863
    2.600000    0.003042    0.000204    0.001323
    2.700000    0.044969    0.002005    0.011887
    2.800000    0.122678    0.004057    0.021538
    2.900000    0.068183    0.003059    0.009049
    3.000000    0.022490    0.008994    0.008023
    3.100000    0.038867    0.025964    0.017933
    3.200000    0.121491    0.086339    0.049521
    3.300000    0.140631    0.080906    0.057879
    3.400000    0.057387    0.033815    0.029211
    3.500000    0.015926    0.037591    0.024570
    3.600000    0.007648    0.036983    0.028844
    3.700000    0.021956    0.034579    0.035400
    3.800000    0.035111    0.027382    0.027875
    3.900000    0.032635    0.029558    0.037809
    4.000000    0.023935    0.021484    0.038682
    4.100000    0.021628    0.009205    0.026096
    4.200000    0.048759    0.022418    0.062367
    4.300000    0.180147    0.085160    0.212609
    4.400000    0.285748    0.144320    0.269547
    4.500000    0.390146    0.260960    0.327146
    4.600000    0.577406    0.321682    0.323874
    4.700000    0.513735    0.267432    0.255829
    4.800000    0.486271    0.265225    0.321829
    4.900000    0.706287    0.342957    0.505622
    5.000000    1.128128    0.445986    0.609220
    5.100000    1.956304    0.661234    0.763519
    5.200000    3.460453    0.964241    0.856411
    5.300000    3.719549    1.232532    1.023893
    5.400000    3.147325    1.417054    1.236788
    5.500000    2.353358    1.088560    1.019964
    5.600000    1.682856    0.893607    0.805654
    5.700000    1.550882    0.963408    0.894516
    5.800000    1.874078    1.090712    1.179659
    5.900000    1.874126    1.182131    1.200296
    6.000000    1.892493    1.153295    1.058031
    6.100000    2.550522    1.269203    1.083132
    6.200000    3.173489    1.285639    1.084448
    6.300000    3.133378    1.369593    1.032391
    6.400000    2.443065    1.282112    1.092966
    6.500000    2.030379    1.324213    1.294974
    6.600000    1.884046    1.447942    1.355384
    6.700000    1.689056    1.419908    1.278619
    6.800000    1.535341    1.315889    1.290497
    6.900000    1.607173    1.552861    1.454954
    7.000000    1.838856    1.912401    1.521505
    7.100000    1.972115    2.106362    1.516353
    7.200000    1.967651    2.126278    1.528443
    7.300000    2.024988    2.033286    1.564988
    7.400000    1.998068    2.076304    1.615442
    7.500000    1.873220    1.844991    1.668257
    7.600000    1.712267    1.627669    1.672656
    7.700000    1.696958    1.570667    1.766067
    7.800000    2.055695    1.568491    1.676284
    7.900000    2.330938    1.566105    1.640409
    8.000000    2.422990    1.573387    1.686828
    8.100000    2.279496    1.611833    1.824555
    8.200000    2.103087    1.660495    1.888763
    8.300000    2.123761    1.752039    1.831911
    8.400000    2.245808    1.957114    1.879137
    8.500000    2.438352    2.024264    1.993311
    8.600000    2.665732    2.015798    2.063374
    8.700000    2.681869    2.098760    2.179913
    8.800000    2.410674    2.238716    2.273863
    8.900000    2.126720    2.289683    2.158161
    9.000000    1.977418    2.338648    2.206810
    9.100000    1.859222    2.283606    2.276122
    9.200000    1.689313    2.134328    2.288414
    9.300000    1.743571    2.000815    2.116669
    9.400000    1.670852    1.878345    1.897274
    9.500000    1.525044    1.646791    1.742838
    9.600000    1.374896    1.421968    1.574998
    9.700000    1.442139    1.413541    1.484652
    9.800000    1.524044    1.401624    1.384290
    9.900000    2.069586    1.912181    1.334106
   10.000000    2.453800    1.979118    1.275086
   10.100000    2.071800    1.349112    1.187598
   10.200000    1.305153    1.179195    1.058185
   10.300000    0.837407    1.059511    1.113338
   10.400000    0.724998    1.030966    1.413545
   10.500000    0.793384    1.183370    1.838310
   10.600000    0.950569    1.287691    2.021414
   10.700000    1.115018    1.286779    1.846676
   10.800000    1.216066    1.073171    1.459042
   10.900000    1.353244    0.906364    1.052177
   11.000000    1.300962    0.867644    0.826403
   11.100000    1.221848    0.962124    0.775820
   11.200000    1.152571    0.926622    0.776751
   11.500000    0.960122    1.129036    0.807565
   12.000000    1.393429    1.164246    1.199260
   12.500000    1.309463    1.018933    1.254248
   13.000000    1.247004    1.072952    1.251297
   13.500000    1.273242    1.092500    1.039242
   14.000000    0.884075    0.851642    0.922165
   14.500000    0.690849    0.754224    0.927061
   15.000000    0.702511    0.651364    0.769592
   15.500000    0.635647    0.686167    0.607054
   16.000000    0.782241    0.730000    0.786167
   16.500000    0.691922    0.692985    0.795167
   17.000000    0.674306    0.716503    0.851106
   17.500000    0.782604    0.831642    0.762945
   18.000000    0.676718    0.851111    0.849490
   18.500000    0.716779    0.935249    0.829751
   19.000000    0.767780    0.991358    0.845600
   19.500000    0.818188    0.969795    0.934510
   20.000000    0.943842    0.949199    1.017716
   20.500000    0.891965    1.034830    0.985065
   21.000000    0.862831    0.976542    0.913509
   21.500000    0.938195    0.959019    0.970012
   22.000000    3.407076    1.687760    1.700430
   22.500000    1.304960    3.117260    2.080150
   23.000000    0.878219    0.980674    0.881155
   23.500000    1.202679    1.330316    1.095597
   24.000000    0.970207    1.112625    0.947730
   24.500000    1.387434    1.285739    1.363258
```

Every transition under 30 eV was moved up by the 0.137 eV that brings the gap to HSE06's, with its dipole kept, and ε₁ was found again. That takes the mean static permittivity from 2.52 to 2.50, with principal values from 2.39 to 2.70.

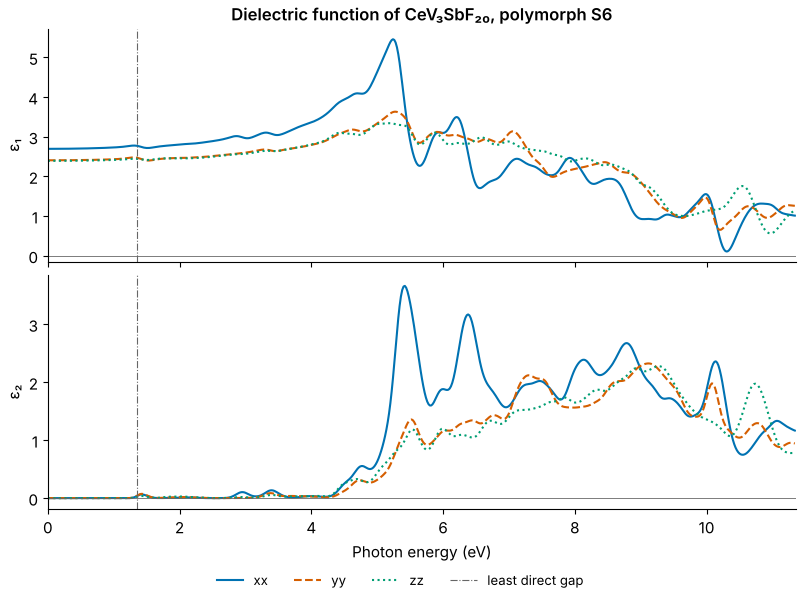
The real (top) and imaginary (bottom) diagonal parts of the dielectric tensor from independent transitions in r²SCAN+rVV10+U, moved up by 0.14 eV to HSE06's gap, smoothed by 0.05 eV.

The table gives the tensor that results, in the axes above, each value as a mean over 0.02 eV. The complex index is n + ik = √ε, the absorption coefficient is α = 4πk/λ, and the reflectance face on is |(√ε − 1)/(√ε + 1)|². In the table n, k and α are those of the mean of the tensor's diagonal, and R is the mean over its three principal polarisations.

| Energy (eV) | ε₁ xx | ε₁ yy | ε₁ zz | ε₁ xz | ε₂ xx | ε₂ yy | ε₂ zz | ε₂ xz | n | k | α (1/µm) | R (%) |
| --- | --- | --- | --- | --- | --- | --- | --- | --- | --- | --- | --- | --- |
| 0.0 | 2.69 | 2.40 | 2.39 | 0.02 | 0.00 | 0.00 | 0.00 | 0.00 | 1.580 | 0.000 | 0.00 | 5.1 |
| 0.4 | 2.70 | 2.41 | 2.39 | 0.02 | 0.00 | 0.00 | 0.00 | 0.00 | 1.581 | 0.000 | 0.00 | 5.1 |
| 0.5 | 2.70 | 2.41 | 2.40 | 0.02 | 0.00 | 0.00 | 0.00 | 0.00 | 1.582 | 0.000 | 0.00 | 5.1 |
| 0.6 | 2.70 | 2.41 | 2.40 | 0.02 | 0.00 | 0.00 | 0.00 | 0.00 | 1.583 | 0.000 | 0.00 | 5.1 |
| 0.7 | 2.71 | 2.42 | 2.40 | 0.02 | 0.00 | 0.00 | 0.00 | 0.00 | 1.584 | 0.000 | 0.00 | 5.1 |
| 0.8 | 2.71 | 2.42 | 2.40 | 0.02 | 0.00 | 0.00 | 0.00 | 0.00 | 1.585 | 0.000 | 0.00 | 5.1 |
| 0.9 | 2.72 | 2.43 | 2.41 | 0.02 | 0.00 | 0.00 | 0.00 | 0.00 | 1.587 | 0.000 | 0.00 | 5.1 |
| 1.0 | 2.73 | 2.43 | 2.41 | 0.02 | 0.00 | 0.00 | 0.00 | 0.00 | 1.589 | 0.000 | 0.00 | 5.2 |
| 1.1 | 2.74 | 2.44 | 2.42 | 0.01 | 0.00 | 0.00 | 0.00 | 0.00 | 1.592 | 0.000 | 0.00 | 5.2 |
| 1.2 | 2.76 | 2.46 | 2.43 | 0.01 | 0.00 | 0.00 | 0.00 | 0.00 | 1.596 | 0.000 | 0.00 | 5.3 |
| 1.3 | 2.78 | 2.49 | 2.45 | -0.01 | 0.00 | 0.00 | 0.00 | 0.00 | 1.604 | 0.000 | 0.00 | 5.4 |
| 1.4 | 2.76 | 2.45 | 2.43 | 0.02 | 0.08 | 0.09 | 0.04 | -0.06 | 1.596 | 0.022 | 0.32 | 5.3 |
| 1.5 | 2.70 | 2.39 | 2.41 | 0.06 | 0.04 | 0.05 | 0.02 | -0.03 | 1.581 | 0.012 | 0.19 | 5.1 |
| 1.6 | 2.73 | 2.41 | 2.42 | 0.05 | 0.00 | 0.00 | 0.00 | 0.00 | 1.588 | 0.001 | 0.02 | 5.2 |
| 1.7 | 2.76 | 2.44 | 2.45 | 0.05 | 0.00 | 0.00 | 0.01 | 0.00 | 1.596 | 0.001 | 0.01 | 5.3 |
| 1.8 | 2.77 | 2.45 | 2.46 | 0.04 | 0.00 | 0.01 | 0.02 | 0.01 | 1.600 | 0.004 | 0.07 | 5.3 |
| 1.9 | 2.79 | 2.46 | 2.45 | 0.04 | 0.00 | 0.01 | 0.02 | 0.01 | 1.602 | 0.004 | 0.07 | 5.3 |
| 2.0 | 2.80 | 2.47 | 2.46 | 0.04 | 0.01 | 0.02 | 0.03 | 0.01 | 1.605 | 0.006 | 0.12 | 5.4 |
| 2.1 | 2.82 | 2.46 | 2.45 | 0.03 | 0.01 | 0.02 | 0.03 | 0.01 | 1.605 | 0.006 | 0.12 | 5.4 |
| 2.2 | 2.82 | 2.48 | 2.46 | 0.02 | 0.01 | 0.01 | 0.02 | 0.01 | 1.608 | 0.004 | 0.08 | 5.4 |
| 2.3 | 2.84 | 2.48 | 2.47 | 0.02 | 0.00 | 0.01 | 0.01 | 0.00 | 1.612 | 0.003 | 0.07 | 5.5 |
| 2.4 | 2.86 | 2.49 | 2.48 | 0.02 | 0.00 | 0.00 | 0.00 | 0.00 | 1.616 | 0.001 | 0.02 | 5.5 |
| 2.5 | 2.89 | 2.51 | 2.50 | 0.03 | 0.00 | 0.00 | 0.00 | 0.00 | 1.622 | 0.000 | 0.00 | 5.6 |
| 2.6 | 2.91 | 2.53 | 2.51 | 0.03 | 0.00 | 0.00 | 0.00 | 0.00 | 1.628 | 0.000 | 0.00 | 5.7 |
| 2.7 | 2.95 | 2.54 | 2.53 | 0.03 | 0.00 | 0.00 | 0.00 | 0.00 | 1.635 | 0.000 | 0.00 | 5.8 |
| 2.8 | 3.00 | 2.56 | 2.55 | 0.04 | 0.02 | 0.00 | 0.01 | 0.00 | 1.645 | 0.003 | 0.08 | 5.9 |
| 2.9 | 3.02 | 2.58 | 2.56 | 0.04 | 0.10 | 0.00 | 0.02 | 0.02 | 1.649 | 0.012 | 0.36 | 6.0 |
| 3.0 | 2.95 | 2.60 | 2.57 | 0.01 | 0.10 | 0.00 | 0.01 | 0.02 | 1.644 | 0.012 | 0.37 | 5.9 |
| 3.1 | 2.98 | 2.62 | 2.59 | 0.00 | 0.03 | 0.01 | 0.01 | 0.00 | 1.653 | 0.004 | 0.14 | 6.0 |
| 3.2 | 3.05 | 2.66 | 2.62 | 0.00 | 0.03 | 0.02 | 0.01 | -0.02 | 1.667 | 0.006 | 0.19 | 6.2 |
| 3.3 | 3.12 | 2.69 | 2.65 | 0.00 | 0.09 | 0.06 | 0.04 | -0.05 | 1.679 | 0.019 | 0.62 | 6.4 |
| 3.4 | 3.07 | 2.64 | 2.64 | 0.04 | 0.15 | 0.10 | 0.06 | -0.08 | 1.668 | 0.031 | 1.08 | 6.3 |
| 3.5 | 3.03 | 2.64 | 2.64 | 0.09 | 0.08 | 0.04 | 0.04 | -0.04 | 1.664 | 0.016 | 0.58 | 6.2 |
| 3.6 | 3.09 | 2.68 | 2.67 | 0.08 | 0.03 | 0.03 | 0.02 | -0.01 | 1.678 | 0.008 | 0.31 | 6.4 |
| 3.7 | 3.17 | 2.70 | 2.70 | 0.08 | 0.01 | 0.04 | 0.03 | 0.00 | 1.690 | 0.007 | 0.27 | 6.6 |
| 3.8 | 3.24 | 2.73 | 2.73 | 0.08 | 0.01 | 0.03 | 0.03 | 0.00 | 1.703 | 0.008 | 0.30 | 6.8 |
| 3.9 | 3.30 | 2.76 | 2.76 | 0.07 | 0.03 | 0.03 | 0.03 | 0.01 | 1.715 | 0.009 | 0.37 | 6.9 |
| 4.0 | 3.36 | 2.79 | 2.81 | 0.07 | 0.04 | 0.03 | 0.03 | 0.00 | 1.728 | 0.009 | 0.38 | 7.1 |
| 4.1 | 3.43 | 2.83 | 2.84 | 0.07 | 0.03 | 0.03 | 0.04 | -0.01 | 1.742 | 0.009 | 0.38 | 7.3 |
| 4.2 | 3.53 | 2.88 | 2.89 | 0.10 | 0.02 | 0.01 | 0.03 | -0.01 | 1.761 | 0.006 | 0.25 | 7.6 |
| 4.3 | 3.67 | 2.96 | 3.00 | 0.12 | 0.03 | 0.01 | 0.03 | 0.00 | 1.792 | 0.007 | 0.31 | 8.0 |
| 4.4 | 3.85 | 3.06 | 3.11 | 0.14 | 0.12 | 0.06 | 0.15 | 0.05 | 1.828 | 0.030 | 1.32 | 8.5 |
| 4.5 | 3.93 | 3.12 | 3.08 | 0.13 | 0.26 | 0.12 | 0.27 | 0.08 | 1.838 | 0.059 | 2.69 | 8.7 |
| 4.6 | 4.03 | 3.19 | 3.08 | 0.12 | 0.34 | 0.21 | 0.30 | 0.13 | 1.855 | 0.076 | 3.53 | 9.0 |
| 4.7 | 4.11 | 3.16 | 3.04 | 0.04 | 0.52 | 0.32 | 0.34 | 0.15 | 1.857 | 0.107 | 5.08 | 9.1 |
| 4.8 | 4.06 | 3.12 | 3.06 | -0.01 | 0.57 | 0.29 | 0.27 | 0.10 | 1.850 | 0.102 | 4.95 | 9.0 |
| 4.9 | 4.26 | 3.21 | 3.22 | -0.01 | 0.47 | 0.26 | 0.28 | 0.05 | 1.890 | 0.089 | 4.42 | 9.5 |
| 5.0 | 4.63 | 3.34 | 3.33 | 0.03 | 0.60 | 0.31 | 0.44 | 0.01 | 1.945 | 0.116 | 5.88 | 10.3 |
| 5.1 | 5.01 | 3.45 | 3.32 | 0.09 | 0.95 | 0.40 | 0.57 | 0.02 | 1.988 | 0.162 | 8.35 | 11.1 |
| 5.2 | 5.42 | 3.60 | 3.35 | 0.10 | 1.53 | 0.55 | 0.69 | 0.10 | 2.044 | 0.226 | 11.92 | 12.0 |
| 5.3 | 5.46 | 3.64 | 3.30 | 0.03 | 2.92 | 0.86 | 0.84 | 0.10 | 2.067 | 0.373 | 20.01 | 13.1 |
| 5.4 | 4.02 | 3.54 | 3.31 | 0.05 | 3.82 | 1.13 | 0.93 | 0.07 | 1.967 | 0.498 | 27.26 | 13.3 |
| 5.5 | 2.83 | 3.25 | 3.17 | 0.06 | 3.40 | 1.42 | 1.21 | 0.08 | 1.839 | 0.546 | 30.44 | 12.5 |
| 5.6 | 2.24 | 2.82 | 2.80 | 0.07 | 2.67 | 1.23 | 1.14 | 0.09 | 1.693 | 0.496 | 28.14 | 10.2 |
| 5.7 | 2.29 | 2.88 | 2.81 | 0.08 | 1.88 | 0.92 | 0.85 | 0.13 | 1.670 | 0.364 | 21.06 | 8.4 |
| 5.8 | 2.79 | 3.06 | 3.04 | 0.06 | 1.52 | 0.92 | 0.82 | 0.17 | 1.750 | 0.311 | 18.26 | 8.7 |
| 5.9 | 3.16 | 3.14 | 3.14 | 0.01 | 1.76 | 1.04 | 1.08 | 0.25 | 1.809 | 0.357 | 21.37 | 9.9 |
| 6.0 | 3.06 | 3.08 | 2.90 | -0.17 | 1.92 | 1.18 | 1.24 | 0.21 | 1.782 | 0.406 | 24.68 | 9.9 |
| 6.1 | 3.23 | 3.01 | 2.78 | -0.18 | 1.82 | 1.15 | 1.09 | 0.04 | 1.775 | 0.380 | 23.51 | 9.5 |
| 6.2 | 3.58 | 3.07 | 2.85 | -0.11 | 2.26 | 1.23 | 1.07 | -0.08 | 1.828 | 0.415 | 26.09 | 10.5 |
| 6.3 | 3.26 | 2.98 | 2.82 | 0.10 | 3.02 | 1.30 | 1.10 | -0.08 | 1.808 | 0.500 | 31.90 | 11.2 |
| 6.4 | 2.39 | 2.96 | 2.82 | 0.13 | 3.26 | 1.34 | 1.05 | 0.09 | 1.736 | 0.542 | 35.14 | 11.4 |
| 6.5 | 1.69 | 2.84 | 2.93 | 0.07 | 2.71 | 1.33 | 1.04 | 0.15 | 1.658 | 0.511 | 33.65 | 10.6 |
| 6.6 | 1.72 | 2.93 | 3.01 | 0.00 | 2.12 | 1.27 | 1.22 | 0.22 | 1.663 | 0.462 | 30.89 | 9.7 |
| 6.7 | 1.87 | 2.94 | 2.87 | -0.12 | 1.91 | 1.41 | 1.36 | 0.18 | 1.668 | 0.468 | 31.75 | 9.5 |
| 6.8 | 1.91 | 2.86 | 2.77 | -0.13 | 1.78 | 1.44 | 1.31 | 0.07 | 1.650 | 0.457 | 31.51 | 9.1 |
| 6.9 | 2.05 | 2.86 | 2.84 | -0.07 | 1.57 | 1.35 | 1.26 | 0.04 | 1.661 | 0.419 | 29.31 | 8.6 |
| 7.0 | 2.32 | 3.11 | 2.90 | -0.02 | 1.57 | 1.42 | 1.40 | 0.05 | 1.720 | 0.425 | 30.16 | 9.3 |
| 7.1 | 2.47 | 3.14 | 2.80 | -0.01 | 1.75 | 1.80 | 1.51 | 0.13 | 1.743 | 0.484 | 34.85 | 10.2 |
| 7.2 | 2.40 | 2.91 | 2.71 | -0.11 | 1.94 | 2.05 | 1.52 | 0.16 | 1.720 | 0.534 | 38.97 | 10.5 |
| 7.3 | 2.28 | 2.62 | 2.68 | -0.12 | 1.97 | 2.14 | 1.53 | 0.10 | 1.685 | 0.558 | 41.27 | 10.5 |
| 7.4 | 2.25 | 2.40 | 2.66 | -0.16 | 2.00 | 2.06 | 1.55 | 0.13 | 1.660 | 0.563 | 42.21 | 10.3 |
| 7.5 | 2.12 | 2.28 | 2.64 | -0.26 | 2.03 | 2.08 | 1.58 | 0.06 | 1.638 | 0.580 | 44.06 | 10.4 |
| 7.6 | 2.03 | 2.00 | 2.60 | -0.26 | 1.92 | 1.95 | 1.66 | -0.10 | 1.595 | 0.578 | 44.56 | 9.9 |
| 7.7 | 2.02 | 1.98 | 2.53 | -0.14 | 1.78 | 1.68 | 1.66 | -0.20 | 1.573 | 0.542 | 42.31 | 9.0 |
| 7.8 | 2.25 | 2.09 | 2.52 | -0.02 | 1.65 | 1.58 | 1.74 | -0.21 | 1.598 | 0.518 | 40.97 | 8.9 |
| 7.9 | 2.51 | 2.15 | 2.37 | 0.12 | 1.90 | 1.56 | 1.72 | -0.16 | 1.620 | 0.534 | 42.73 | 9.4 |
| 8.0 | 2.40 | 2.19 | 2.39 | 0.18 | 2.25 | 1.56 | 1.63 | 0.00 | 1.624 | 0.558 | 45.26 | 9.7 |
| 8.1 | 2.16 | 2.22 | 2.45 | 0.11 | 2.40 | 1.58 | 1.67 | 0.11 | 1.617 | 0.582 | 47.76 | 10.1 |
| 8.2 | 1.87 | 2.26 | 2.46 | 0.03 | 2.36 | 1.58 | 1.77 | 0.16 | 1.597 | 0.597 | 49.64 | 10.2 |
| 8.3 | 1.79 | 2.30 | 2.38 | -0.08 | 2.16 | 1.65 | 1.87 | 0.19 | 1.585 | 0.597 | 50.23 | 10.1 |
| 8.4 | 1.89 | 2.35 | 2.27 | -0.21 | 2.11 | 1.71 | 1.86 | 0.11 | 1.588 | 0.596 | 50.73 | 10.1 |
| 8.5 | 1.94 | 2.37 | 2.30 | -0.23 | 2.20 | 1.89 | 1.85 | -0.07 | 1.607 | 0.616 | 53.07 | 10.5 |
| 8.6 | 1.94 | 2.21 | 2.29 | -0.09 | 2.35 | 2.01 | 1.95 | -0.16 | 1.606 | 0.656 | 57.17 | 11.1 |
| 8.7 | 1.79 | 2.10 | 2.22 | 0.02 | 2.60 | 2.02 | 2.05 | -0.14 | 1.589 | 0.699 | 61.66 | 11.7 |
| 8.8 | 1.41 | 2.10 | 2.16 | 0.13 | 2.71 | 2.05 | 2.11 | -0.04 | 1.558 | 0.734 | 65.50 | 12.3 |
| 8.9 | 1.03 | 2.03 | 2.01 | 0.10 | 2.52 | 2.19 | 2.26 | 0.10 | 1.511 | 0.769 | 69.35 | 12.8 |
| 9.0 | 0.91 | 1.86 | 1.80 | -0.01 | 2.21 | 2.29 | 2.21 | 0.16 | 1.454 | 0.770 | 70.22 | 12.4 |
| 9.1 | 0.93 | 1.67 | 1.77 | -0.12 | 2.02 | 2.33 | 2.18 | 0.10 | 1.427 | 0.763 | 70.35 | 12.1 |
| 9.2 | 0.91 | 1.44 | 1.65 | -0.14 | 1.92 | 2.31 | 2.26 | 0.05 | 1.391 | 0.777 | 72.49 | 12.2 |
| 9.3 | 0.94 | 1.25 | 1.44 | -0.15 | 1.72 | 2.19 | 2.29 | -0.05 | 1.342 | 0.769 | 72.51 | 11.7 |
| 9.4 | 1.07 | 1.14 | 1.19 | -0.04 | 1.73 | 2.04 | 2.18 | -0.09 | 1.306 | 0.760 | 72.37 | 11.4 |
| 9.5 | 0.99 | 1.04 | 1.04 | 0.02 | 1.70 | 1.93 | 1.98 | -0.03 | 1.257 | 0.745 | 71.72 | 11.0 |
| 9.6 | 0.96 | 0.94 | 1.01 | 0.00 | 1.59 | 1.75 | 1.80 | 0.06 | 1.211 | 0.707 | 68.83 | 10.1 |
| 9.7 | 1.05 | 0.99 | 0.99 | -0.09 | 1.40 | 1.48 | 1.64 | 0.03 | 1.188 | 0.635 | 62.39 | 8.5 |
| 9.8 | 1.25 | 1.18 | 1.04 | -0.04 | 1.42 | 1.41 | 1.51 | -0.01 | 1.226 | 0.589 | 58.47 | 7.5 |
| 9.9 | 1.40 | 1.33 | 1.08 | -0.01 | 1.46 | 1.39 | 1.41 | 0.07 | 1.260 | 0.563 | 56.53 | 7.2 |
| 10.0 | 1.64 | 1.57 | 1.14 | -0.13 | 1.83 | 1.71 | 1.36 | 0.14 | 1.348 | 0.606 | 61.41 | 8.3 |
| 10.1 | 1.21 | 0.98 | 1.15 | -0.28 | 2.41 | 2.12 | 1.30 | 0.03 | 1.294 | 0.750 | 76.79 | 11.1 |
| 10.2 | 0.40 | 0.57 | 1.17 | -0.24 | 2.29 | 1.51 | 1.23 | -0.20 | 1.126 | 0.745 | 77.06 | 11.5 |
| 10.3 | 0.02 | 0.80 | 1.26 | -0.04 | 1.56 | 1.20 | 1.09 | -0.21 | 1.038 | 0.618 | 64.47 | 9.8 |
| 10.4 | 0.29 | 0.92 | 1.53 | 0.00 | 0.95 | 1.10 | 1.06 | -0.12 | 1.070 | 0.484 | 51.06 | 7.1 |
| 10.5 | 0.70 | 1.10 | 1.76 | -0.01 | 0.74 | 1.02 | 1.29 | -0.10 | 1.171 | 0.434 | 46.18 | 5.0 |
| 10.6 | 1.03 | 1.26 | 1.76 | -0.01 | 0.75 | 1.12 | 1.68 | -0.08 | 1.254 | 0.472 | 50.71 | 5.5 |
| 10.7 | 1.24 | 1.23 | 1.39 | -0.02 | 0.89 | 1.27 | 2.00 | -0.10 | 1.261 | 0.550 | 59.65 | 6.8 |
| 10.8 | 1.33 | 1.07 | 0.91 | 0.01 | 1.06 | 1.31 | 1.95 | -0.09 | 1.208 | 0.596 | 65.27 | 7.8 |
| 10.9 | 1.30 | 0.93 | 0.59 | 0.02 | 1.18 | 1.15 | 1.61 | -0.08 | 1.130 | 0.581 | 64.16 | 7.7 |
| 11.0 | 1.29 | 1.00 | 0.55 | 0.01 | 1.30 | 0.94 | 1.20 | -0.07 | 1.102 | 0.520 | 58.00 | 6.5 |
| 11.1 | 1.11 | 1.15 | 0.72 | 0.03 | 1.34 | 0.86 | 0.88 | -0.08 | 1.101 | 0.468 | 52.67 | 5.2 |
| 11.2 | 1.05 | 1.29 | 0.95 | 0.04 | 1.24 | 0.92 | 0.79 | -0.05 | 1.133 | 0.434 | 49.25 | 4.5 |
| 11.3 | 1.02 | 1.26 | 1.11 | 0.01 | 1.19 | 0.97 | 0.78 | -0.03 | 1.145 | 0.426 | 48.84 | 4.3 |
| 11.5 | 1.08 | 1.47 | 1.29 | -0.01 | 0.99 | 0.91 | 0.81 | -0.07 | 1.193 | 0.378 | 44.04 | 3.7 |
| 12.0 | 1.47 | 1.27 | 1.62 | 0.10 | 1.32 | 1.27 | 1.13 | -0.02 | 1.297 | 0.478 | 58.20 | 5.9 |
| 12.5 | 1.07 | 1.11 | 1.38 | 0.17 | 1.24 | 1.09 | 1.27 | 0.01 | 1.198 | 0.501 | 63.41 | 5.8 |
| 13.0 | 1.03 | 1.13 | 1.10 | 0.05 | 1.19 | 1.03 | 1.31 | 0.05 | 1.160 | 0.507 | 66.78 | 5.8 |
| 13.5 | 0.97 | 1.15 | 0.95 | -0.02 | 1.24 | 0.97 | 1.09 | 0.03 | 1.125 | 0.489 | 66.95 | 5.4 |
| 14.0 | 0.65 | 0.94 | 0.98 | -0.01 | 0.97 | 0.94 | 0.99 | -0.02 | 1.036 | 0.465 | 65.96 | 5.2 |
| 14.5 | 0.76 | 0.96 | 0.96 | 0.01 | 0.72 | 0.91 | 1.02 | 0.04 | 1.037 | 0.426 | 62.56 | 4.3 |
| 15.0 | 0.96 | 1.08 | 1.03 | 0.01 | 0.68 | 0.62 | 0.77 | 0.03 | 1.061 | 0.325 | 49.38 | 2.5 |
| 15.5 | 1.01 | 1.17 | 1.03 | 0.02 | 0.71 | 0.70 | 0.69 | 0.01 | 1.084 | 0.323 | 50.71 | 2.5 |
| 16.0 | 1.10 | 1.25 | 1.21 | 0.05 | 0.71 | 0.68 | 0.76 | 0.03 | 1.134 | 0.317 | 51.35 | 2.6 |
| 16.5 | 1.10 | 1.25 | 1.23 | -0.02 | 0.70 | 0.69 | 0.80 | 0.04 | 1.138 | 0.320 | 53.51 | 2.6 |
| 17.0 | 1.08 | 1.30 | 1.22 | -0.02 | 0.79 | 0.71 | 0.79 | 0.00 | 1.146 | 0.335 | 57.64 | 2.9 |
| 17.5 | 1.21 | 1.40 | 1.18 | -0.04 | 0.72 | 0.77 | 0.75 | 0.03 | 1.170 | 0.320 | 56.69 | 2.8 |
| 18.0 | 1.08 | 1.36 | 1.30 | -0.06 | 0.74 | 0.85 | 0.88 | 0.01 | 1.170 | 0.351 | 64.09 | 3.2 |
| 18.5 | 1.13 | 1.36 | 1.24 | -0.02 | 0.74 | 0.91 | 0.84 | -0.01 | 1.170 | 0.354 | 66.37 | 3.2 |
| 19.0 | 1.25 | 1.29 | 1.25 | -0.01 | 0.73 | 0.99 | 0.86 | -0.02 | 1.183 | 0.364 | 70.01 | 3.4 |
| 19.5 | 1.22 | 1.25 | 1.23 | -0.01 | 0.85 | 0.94 | 1.00 | -0.01 | 1.178 | 0.394 | 77.80 | 3.8 |
| 20.0 | 1.30 | 1.21 | 1.24 | -0.04 | 0.86 | 0.97 | 1.03 | -0.02 | 1.188 | 0.402 | 81.45 | 4.0 |
| 20.5 | 1.21 | 1.23 | 1.13 | 0.07 | 0.88 | 0.99 | 1.02 | -0.02 | 1.165 | 0.413 | 85.73 | 4.1 |
| 21.0 | 1.22 | 1.14 | 1.06 | 0.02 | 0.90 | 1.01 | 0.95 | 0.01 | 1.145 | 0.415 | 88.43 | 4.1 |
| 21.5 | 1.38 | 1.15 | 1.08 | 0.04 | 0.93 | 1.01 | 1.10 | -0.01 | 1.179 | 0.430 | 93.68 | 4.5 |
| 22.0 | 2.59 | 1.70 | 1.51 | 0.15 | 1.63 | 1.20 | 1.03 | -0.19 | 1.458 | 0.441 | 98.29 | 6.5 |
| 22.5 | 0.60 | 2.06 | 1.50 | -0.70 | 1.14 | 1.53 | 1.51 | -0.38 | 1.296 | 0.538 | 122.66 | 9.6 |
| 23.0 | 0.61 | 0.53 | 0.60 | 0.07 | 0.90 | 1.02 | 0.90 | -0.02 | 0.917 | 0.512 | 119.43 | 6.9 |
| 23.5 | 0.97 | 1.01 | 0.95 | -0.06 | 1.00 | 1.11 | 0.94 | 0.02 | 1.092 | 0.465 | 110.86 | 4.9 |
| 24.0 | 0.57 | 0.36 | 0.61 | 0.19 | 1.01 | 1.22 | 1.01 | -0.05 | 0.923 | 0.584 | 142.02 | 8.9 |
| 24.5 | 0.73 | 0.51 | 0.73 | 0.04 | 1.45 | 1.27 | 1.44 | 0.22 | 1.047 | 0.662 | 164.45 | 9.6 |
| 25.0 | 0.28 | 0.30 | 0.32 | -0.09 | 1.10 | 1.29 | 1.27 | 0.01 | 0.882 | 0.691 | 175.22 | 12.3 |

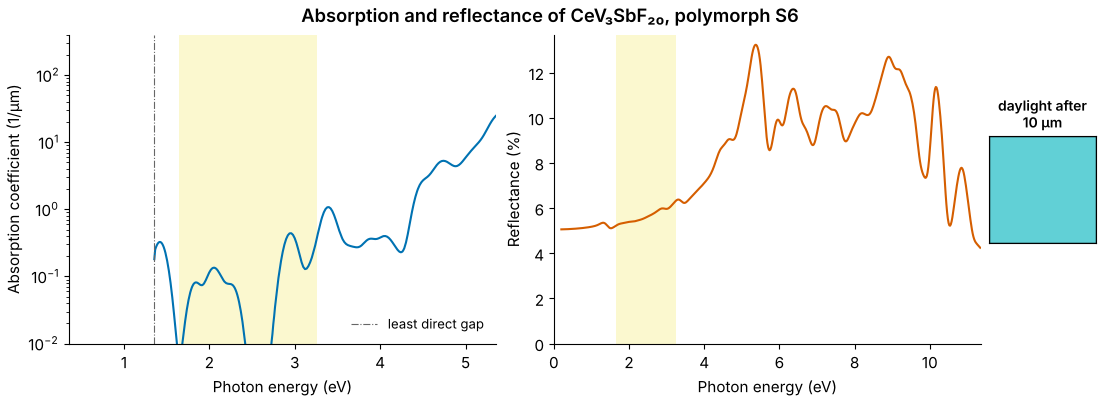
The absorption coefficient of the mean permittivity (left), and the reflectance face on as a mean over polarisations, smoothed by 0.05 eV (middle), moved up by 0.14 eV to HSE06's gap. Yellow marks the visible range. The square is the colour of daylight after 10 µm of the crystal, with no loss to reflection.

Daylight that has passed 10 µm of the crystal has the CIELAB coordinates L* 78, a* -30, b* -12, which is blue-green. With no shift it has L* 87, a* -58, b* 40, which is green. Daylight and the eye are the CIE's standards, D65 and the observer of 1931.

These are the most prominent peaks of the mean ε₂ between bands below 11 eV, after smoothing by 0.1 eV. The shares are those of the transitions within 0.25 eV of each, by the shells on which they start and end.

| Energy (eV) | ε₂ | Largest shares |
| --- | --- | --- |
| 5.46 | 1.86 | F p → V d 79% and F p → F p 15% |
| 6.38 | 1.78 | F p → V d 76% and F p → F p 14% |
| 8.88 | 2.28 | F p → V d 54%, F p → Ce f 16% and F p → F p 14% |
| 10.10 | 1.73 | F p → V d 35%, F p → F p 16% and F p → Ce f 14% |
| 10.78 | 1.37 | F p → V d 26%, F p → F p 17% and F p → Ce d 15% |

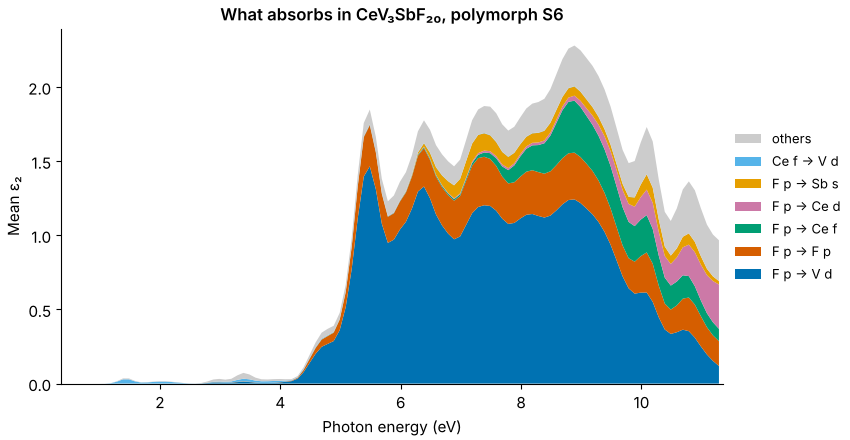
The mean ε₂, moved up by 0.14 eV to HSE06's gap, smoothed by 0.1 eV and split by the shells on which its transitions start and end. The shares are those at the coarser mesh's points, by the states' weights in the atoms' spheres.

#### Energy loss and films

A fast electron loses energy in proportion to −Im(1/ε), which peaks at a plasmon, where ε₁ passes through zero. A peak at which ε₁ stays far from zero comes from transitions between bands, and the main plasmon can lie above the range shown. Local fields, which are left out, move such peaks, and transitions above 30 eV count here only by their static part.

A free-standing film of thickness d passes the share |(1 − r²) e^(iδ) / (1 − r² e^(2iδ))|² of the light, with r = (√ε − 1)/(√ε + 1) and δ = 2π √ε d/λ. The table gives it in %, for the mean permittivity.

| Wavelength (nm) | 50 nm | 200 nm | 1000 nm |
| --- | --- | --- | --- |
| 193 | 15.6 | 0.1 | 0.0 |
| 248 | 63.3 | 25.7 | 0.2 |
| 355 | 76.0 | 84.1 | 44.9 |
| 405 | 79.3 | 78.5 | 77.0 |
| 486 | 83.9 | 83.7 | 84.7 |
| 589 | 87.3 | 95.5 | 72.6 |
| 656 | 89.3 | 98.2 | 89.5 |
| 1064 | 95.4 | 82.5 | 100.0 |
| 1550 | 97.8 | 82.7 | 99.5 |
| 2500 | 99.1 | 89.7 | 89.0 |

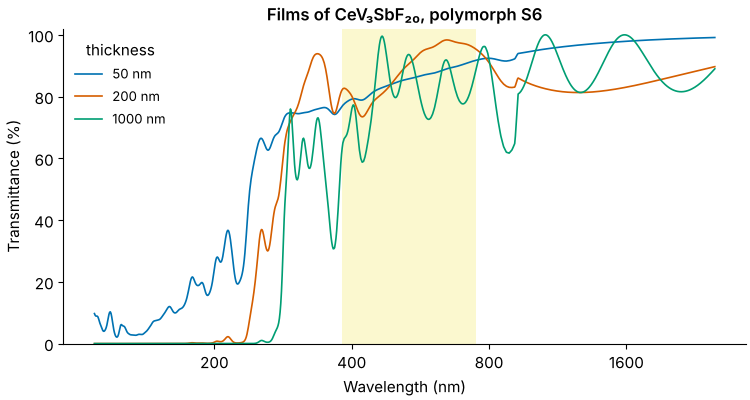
The transmittance of free-standing films of fine grains, with their interference fringes, moved up by 0.14 eV to HSE06's gap. Yellow marks the visible range.

#### Refractive index

Under the gap the principal indices are the roots of the tensor's eigenvalues, and the birefringence is the greatest less the least. The lattice's part, which lowers the index in the infrared, is left out.

| Wavelength (nm) | Least | Middle | Greatest | Mean | Birefringence |
| --- | --- | --- | --- | --- | --- |
| 1064 | 1.558 | 1.565 | 1.658 | 1.594 | 0.100 |
| 1550 | 1.550 | 1.556 | 1.648 | 1.585 | 0.098 |
| 2500 | 1.547 | 1.553 | 1.644 | 1.581 | 0.097 |
| 5000 | 1.546 | 1.551 | 1.642 | 1.580 | 0.096 |

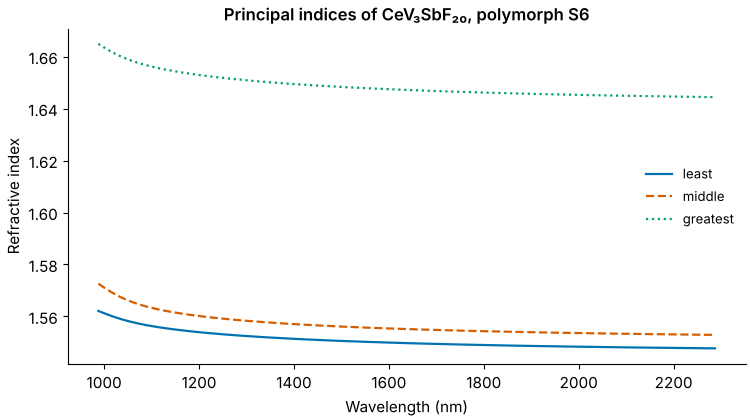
The three principal refractive indices where the crystal doesn't absorb by direct transitions, moved up by 0.14 eV to HSE06's gap. The lattice's part is left out.

Up to 1.02 eV the mean permittivity fits Sellmeier's form n² = 2.3687 + 0.1278 λ²/(λ² − 0.27514), with λ in µm, and misses by 5.7e-05 as a root mean square. From it come the group index, n − λ dn/dλ, and the dispersion of the group velocity, λ³/(2πc²) d²n/dλ². The lattice's part, which turns the dispersion negative in the infrared, is left out.

| Wavelength (nm) | Index | Group index | Dispersion (fs²/mm) |
| --- | --- | --- | --- |
| 1550 | 1.585 | 1.597 | 113 |
| 2500 | 1.582 | 1.586 | 55 |

#### As a solar absorber

A film of thickness d with a mirror behind it absorbs the share 1 − exp(−2αd) of each energy in the standard spectrum AM1.5G (ASTM G173, 1000 W/m²), which gives its short-circuit current J. Its dark current is taken as the emission of a perfect absorber with its gap of 1.3543 eV, without spin–orbit coupling, at 300 K: J₀ = 2πq (kT)³ (x² + 2x + 2) exp(−x)/(h³c²) = 1.38e-17 mA/cm², with q the electron's charge and x the gap over kT. So a weak edge lowers the current, and isn't allowed to raise the open-circuit voltage, V = kT ln(J/J₀ + 1)/q. The efficiency is the greatest power on the diode's curve, J × V × the fill factor, over the sunlight's. All the sunlight above the gap would give 34.5 mA/cm² and 33.7%, which is Shockley and Queisser's limit. Defects, reflection and transport are left out.

| Thickness (nm) | J (mA/cm²) | Share of the light above the gap (%) | V (V) | Fill factor | Efficiency (%) |
| --- | --- | --- | --- | --- | --- |
| 50 | 0.41 | 1 | 0.981 | 0.880 | 0.4 |
| 100 | 0.82 | 2 | 0.998 | 0.882 | 0.7 |
| 200 | 1.59 | 5 | 1.016 | 0.884 | 1.4 |
| 500 | 3.70 | 11 | 1.037 | 0.885 | 3.4 |
| 1000 | 6.62 | 19 | 1.052 | 0.887 | 6.2 |
| 2000 | 10.96 | 32 | 1.065 | 0.888 | 10.4 |
| 5000 | 18.15 | 53 | 1.079 | 0.889 | 17.4 |

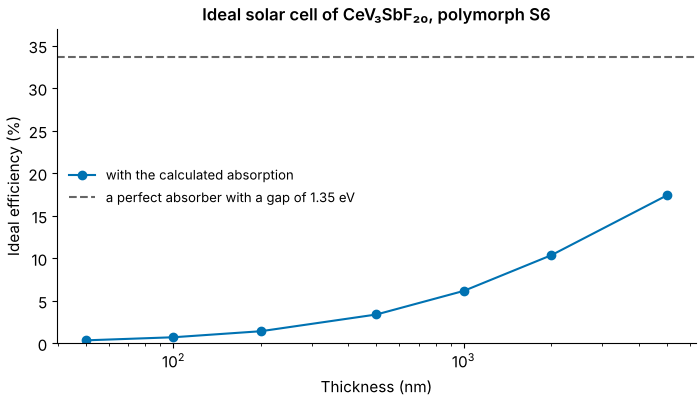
An ideal solar cell's efficiency against the film's thickness, with two passes of the light and a perfect absorber's dark current.

#### Error bars

Each value was found again from the coarser mesh's spectrum, and with the gap raised by its own error bar. Its error bar is the root of the sum of the two changes' squares. That covers the sampling of the Brillouin zone alone, and not along a₃, where both meshes have the same count. The last column has each value with r²SCAN+rVV10+U's own gap. Neither covers excitons, local fields or the lattice's motion.

|  | Finer mesh | Coarser mesh | Gap raised by its error bar | ± | With no shift |
| --- | --- | --- | --- | --- | --- |
| Mean electronic permittivity after the shift | 2.496 | 2.499 | 2.493 | 0.004 | 2.519 |
| Least principal permittivity | 2.389 | 2.391 | 2.386 | 0.004 | 2.409 |
| Greatest principal permittivity | 2.695 | 2.700 | 2.691 | 0.007 | 2.722 |
| Mean index at 1064 nm | 1.5936 | 1.5941 | 1.5918 | 0.0018 | – |
| Birefringence at 1064 nm without local fields | 0.1004 | 0.1001 | 0.0999 | 0.0006 | – |
| Energy at which absorption first reaches 1 per µm (eV) | 3.358 | 4.370 | 3.378 | 1.012 | 3.233 |
| Absorption 0.5 eV above the least direct gap (1/µm) | 0.08 | 0.08 | 0.08 | 0.00 | 0.08 |
| Absorption 1 eV above the least direct gap (1/µm) | 0.04 | 0.04 | 0.04 | 0.00 | 0.03 |
| Ideal solar efficiency of a 500 nm film (%) | 3.40 | 3.18 | 3.45 | 0.22 | 3.00 |
| Ideal solar efficiency of a 2 µm film (%) | 10.36 | 9.97 | 10.49 | 0.41 | 9.38 |
| Solar limit of a perfect absorber with the same gap (%) | 33.65 | 33.65 | 33.61 | 0.04 | 33.25 |
| Reflectance at 589 nm (%) | 5.39 | 5.40 | 5.38 | 0.01 | 5.52 |

The error bar of HSE06's gaps is the 0.0210 eV between its two meshes, and covers the mesh alone.

#### Limits

The filling of the f shell comes from one start, and other fillings weren't searched here.

The shift rests on HSE06. Another hybrid can give another gap, which the error bars don't cover.

Local fields differ between the axes, so they can change the birefringence by far more than its error bar here. A self-consistent response to a field includes them, and this spectrum doesn't.

Gaussians at a few k-points give the absorption just above the edge as separate bumps, and what they spill under the least direct gap is cut from ε₂ but kept in ε₁. So the onset and any thin film's efficiency are rough.

Transitions within an open shell (d–d or f–f), which are weak but can set a crystal's colour, aren't described by independent electrons. Nor are the multiplets and the pull of a hole left in such a shell, so an edge that starts on one is rough.



Not in the ±: the run with spin–orbit coupling ended with another net spin moment than the run without it (1.6 μB against 0.0), so the gap's change includes a change of the spins, and is unreliable.

Further known sources of error: the limited number of empty bands; the PAW files or their frozen cores.

## Carrier masses of CeV3SbF20 (S6)

The bands are VASP's, in r²SCAN, with a Hubbard U where the polymorph has one.

The values are those of state S6, which stands for the polymorph.

### The bands

The cell, in Å, is the one relaxed in r²SCAN+rVV10, with 50 atoms. Tensors below are in its Cartesian frame, directions in square brackets are the nearest short multiples of its vectors, within 8°, and k-points are fractions of its reciprocal vectors.

```
    0.0000    -5.3158     0.0000
   -8.4647     0.0000     0.0000
   -4.1250     0.0000   -15.0972
```

The density was found in r²SCAN+U without spin–orbit coupling, in VASP, with plane waves to 500 eV on a 5×3×2 mesh. rVV10, which serves the forces, is left out. The density didn't settle in the first tries, of 100 and 200 steps, which the time below includes. The energy was then minimised directly in 128 steps, and the iterations shown are a restart from those orbitals. U − J is 3.7 eV on V d, as fixed by matching HSE06's gap in this compound; 3.5 eV on Ce f, as fixed by matching HSE06's moment in this compound. The moments were started opposed, as in the lowest of the calculated orders, and the cell ended with 0.0 μB. That state is kept at every temperature.

VASP printed these iterations, with the energy, its change and the residuals:

```
       N       E                     dE             d eps       ncg     rms          rms(c)
DAV:   1    -0.477604646479E+03   -0.47760E+03   -0.70737E-04 15020   0.172E-01    0.939E-03
DAV:   2    -0.477604653460E+03   -0.69810E-05   -0.58241E-05 10360   0.764E-02    0.790E-03
DAV:   3    -0.477604654553E+03   -0.10935E-05   -0.21269E-05  9650   0.599E-02    0.648E-03
DAV:   4    -0.477604655277E+03   -0.72408E-06   -0.12950E-05  9260   0.477E-02    0.448E-03
DAV:   5    -0.477604655459E+03   -0.18146E-06   -0.10112E-05  8860   0.438E-02
   1 F= -.47760466E+03 E0= -.47760466E+03  d E =-.299582E-47  mag=     0.0000
```

Transport needs the bands' slopes within a few kT of each edge, which a uniform mesh smooths over where a valley is narrow. So the levels were found on an 8×6×4 mesh. No band bends sharply enough near an edge to need a finer spacing there. The mesh has 100 distinct k-points. 2 valence and 16 conduction levels come within 1.2 eV of the edges, and BoltzTraP2 fitted each by a Fourier series that reaches 111 Å in real space. The density, the levels and the fit took 13188 s on 60 CPUs (AMD EPYC).

These are the levels in eV that VASP returned at those k-points, beginning with the nearest to either edge. V1 is the highest valence level and C1 the lowest conduction level.

| k | V2 | V1 | C1 | C2 | C3 |
| --- | --- | --- | --- | --- | --- |
| (0, 0, 0) | 1.0642 | 1.0642 | 2.2900 | 2.2900 | 2.3670 |
| (0, 0, 0.25) | 1.0642 | 1.0642 | 2.2900 | 2.2900 | 2.3671 |
| (0, 0.5, 0) | 1.0658 | 1.0658 | 2.3055 | 2.3055 | 2.3624 |
| (0, 0.5, 0.25) | 1.0658 | 1.0658 | 2.3054 | 2.3054 | 2.3624 |
| (0, 0.5, 0.5) | 1.0658 | 1.0658 | 2.3054 | 2.3054 | 2.3624 |
| (0.125, 0.5, 0) | 1.0658 | 1.0658 | 2.3089 | 2.3089 | 2.3610 |
| (0.125, 0.5, 0.25) | 1.0658 | 1.0658 | 2.3089 | 2.3089 | 2.3609 |
| (0.125, 0.5, 0.5) | 1.0658 | 1.0658 | 2.3089 | 2.3089 | 2.3610 |
| (0.125, 0.5, −0.25) | 1.0658 | 1.0658 | 2.3089 | 2.3089 | 2.3609 |
| (0, 0, 0.5) | 1.0642 | 1.0642 | 2.2901 | 2.2901 | 2.3671 |
| (0.25, 0.5, 0) | 1.0656 | 1.0656 | 2.3171 | 2.3171 | 2.3574 |
| (0.25, 0.5, 0.25) | 1.0656 | 1.0656 | 2.3171 | 2.3171 | 2.3574 |
| (0.25, 0.5, 0.5) | 1.0656 | 1.0656 | 2.3171 | 2.3171 | 2.3574 |
| (0.25, 0.5, −0.25) | 1.0656 | 1.0656 | 2.3171 | 2.3171 | 2.3574 |
| (0, 0.333, 0) | 1.0654 | 1.0654 | 2.3016 | 2.3016 | 2.3635 |
| (0, 0.333, 0.25) | 1.0654 | 1.0654 | 2.3016 | 2.3016 | 2.3634 |
| (0, 0.333, 0.5) | 1.0654 | 1.0654 | 2.3017 | 2.3017 | 2.3635 |
| (0, 0.333, −0.25) | 1.0654 | 1.0654 | 2.3016 | 2.3016 | 2.3635 |
| (0.125, 0.333, 0) | 1.0653 | 1.0654 | 2.3048 | 2.3051 | 2.3618 |
| (0.125, 0.333, 0.25) | 1.0653 | 1.0654 | 2.3049 | 2.3050 | 2.3619 |
| (0.125, 0.333, 0.5) | 1.0653 | 1.0654 | 2.3049 | 2.3051 | 2.3619 |
| (0.125, 0.333, −0.25) | 1.0653 | 1.0654 | 2.3049 | 2.3051 | 2.3618 |
| (0.125, −0.333, 0) | 1.0653 | 1.0654 | 2.3048 | 2.3051 | 2.3618 |
| (0.125, −0.333, 0.25) | 1.0653 | 1.0654 | 2.3049 | 2.3051 | 2.3618 |
| (0.125, −0.333, 0.5) | 1.0653 | 1.0654 | 2.3049 | 2.3051 | 2.3619 |
| (0.125, −0.333, −0.25) | 1.0653 | 1.0654 | 2.3049 | 2.3050 | 2.3619 |
| (0.375, 0.5, 0) | 1.0653 | 1.0653 | 2.3250 | 2.3250 | 2.3540 |
| (0.375, 0.5, 0.25) | 1.0653 | 1.0653 | 2.3251 | 2.3252 | 2.3540 |
| (0.375, 0.5, 0.5) | 1.0653 | 1.0653 | 2.3252 | 2.3252 | 2.3541 |
| (0.375, 0.5, −0.25) | 1.0653 | 1.0653 | 2.3251 | 2.3252 | 2.3540 |
| (0.25, 0.333, 0) | 1.0652 | 1.0652 | 2.3127 | 2.3130 | 2.3587 |
| (0.25, 0.333, 0.25) | 1.0652 | 1.0652 | 2.3127 | 2.3130 | 2.3587 |
| (0.25, 0.333, 0.5) | 1.0652 | 1.0652 | 2.3127 | 2.3131 | 2.3587 |
| (0.25, 0.333, −0.25) | 1.0652 | 1.0652 | 2.3127 | 2.3130 | 2.3587 |
| (0.25, −0.333, 0) | 1.0652 | 1.0652 | 2.3127 | 2.3130 | 2.3587 |
| (0.25, −0.333, 0.25) | 1.0652 | 1.0652 | 2.3127 | 2.3130 | 2.3587 |
| (0.25, −0.333, 0.5) | 1.0652 | 1.0652 | 2.3127 | 2.3131 | 2.3587 |
| (0.25, −0.333, −0.25) | 1.0652 | 1.0652 | 2.3127 | 2.3130 | 2.3587 |
| (0.5, 0.5, 0) | 1.0651 | 1.0651 | 2.3283 | 2.3283 | 2.3528 |
| (0.5, 0.5, 0.25) | 1.0651 | 1.0651 | 2.3284 | 2.3284 | 2.3528 |
| (0.5, 0.5, 0.5) | 1.0651 | 1.0651 | 2.3285 | 2.3285 | 2.3527 |
| (0.375, 0.333, 0) | 1.0649 | 1.0649 | 2.3205 | 2.3206 | 2.3558 |
| (0.375, 0.333, 0.25) | 1.0649 | 1.0649 | 2.3205 | 2.3208 | 2.3558 |
| (0.375, 0.333, 0.5) | 1.0649 | 1.0649 | 2.3206 | 2.3208 | 2.3559 |
| (0.375, 0.333, −0.25) | 1.0649 | 1.0649 | 2.3206 | 2.3208 | 2.3559 |
| (0.375, −0.333, 0) | 1.0649 | 1.0649 | 2.3205 | 2.3206 | 2.3558 |
| (0.375, −0.333, 0.25) | 1.0649 | 1.0649 | 2.3206 | 2.3208 | 2.3559 |
| (0.375, −0.333, 0.5) | 1.0649 | 1.0649 | 2.3206 | 2.3208 | 2.3559 |
| (0.375, −0.333, −0.25) | 1.0649 | 1.0649 | 2.3205 | 2.3208 | 2.3558 |
| (0.5, 0.333, 0) | 1.0648 | 1.0648 | 2.3237 | 2.3237 | 2.3547 |
| (0.5, 0.333, 0.25) | 1.0648 | 1.0648 | 2.3238 | 2.3238 | 2.3548 |
| (0.5, 0.333, 0.5) | 1.0648 | 1.0648 | 2.3239 | 2.3239 | 2.3548 |
| (0.5, 0.333, −0.25) | 1.0648 | 1.0648 | 2.3238 | 2.3238 | 2.3547 |
| (0, 0.167, 0) | 1.0646 | 1.0646 | 2.2940 | 2.2940 | 2.3659 |
| (0, 0.167, 0.25) | 1.0646 | 1.0646 | 2.2939 | 2.2939 | 2.3658 |
| (0, 0.167, 0.5) | 1.0646 | 1.0646 | 2.2940 | 2.2940 | 2.3659 |
| (0, 0.167, −0.25) | 1.0646 | 1.0646 | 2.2939 | 2.2939 | 2.3658 |
| (0.125, 0.167, 0) | 1.0645 | 1.0646 | 2.2969 | 2.2972 | 2.3645 |
| (0.125, 0.167, 0.25) | 1.0645 | 1.0646 | 2.2969 | 2.2972 | 2.3645 |
| (0.125, 0.167, 0.5) | 1.0645 | 1.0646 | 2.2969 | 2.2971 | 2.3645 |
| (0.125, 0.167, −0.25) | 1.0645 | 1.0646 | 2.2969 | 2.2972 | 2.3646 |
| (0.125, −0.167, 0) | 1.0645 | 1.0646 | 2.2969 | 2.2972 | 2.3645 |
| (0.125, −0.167, 0.25) | 1.0645 | 1.0646 | 2.2969 | 2.2972 | 2.3646 |
| (0.125, −0.167, 0.5) | 1.0645 | 1.0646 | 2.2969 | 2.2971 | 2.3645 |
| (0.125, −0.167, −0.25) | 1.0645 | 1.0646 | 2.2969 | 2.2972 | 2.3645 |
| (0.25, 0.167, 0) | 1.0644 | 1.0644 | 2.3042 | 2.3046 | 2.3622 |
| (0.25, 0.167, 0.25) | 1.0644 | 1.0644 | 2.3042 | 2.3045 | 2.3622 |
| (0.25, 0.167, 0.5) | 1.0644 | 1.0644 | 2.3042 | 2.3046 | 2.3622 |
| (0.25, 0.167, −0.25) | 1.0644 | 1.0644 | 2.3042 | 2.3045 | 2.3622 |
| (0.25, −0.167, 0) | 1.0644 | 1.0644 | 2.3042 | 2.3046 | 2.3622 |
| (0.25, −0.167, 0.25) | 1.0644 | 1.0644 | 2.3042 | 2.3045 | 2.3622 |
| (0.25, −0.167, 0.5) | 1.0644 | 1.0644 | 2.3042 | 2.3046 | 2.3622 |
| (0.25, −0.167, −0.25) | 1.0644 | 1.0644 | 2.3042 | 2.3045 | 2.3622 |
| (0.375, 0.167, 0) | 1.0642 | 1.0642 | 2.3114 | 2.3117 | 2.3600 |
| (0.375, 0.167, 0.25) | 1.0642 | 1.0642 | 2.3114 | 2.3117 | 2.3600 |
| (0.375, 0.167, 0.5) | 1.0642 | 1.0642 | 2.3115 | 2.3118 | 2.3601 |
| (0.375, 0.167, −0.25) | 1.0642 | 1.0642 | 2.3115 | 2.3117 | 2.3601 |
| (0.375, −0.167, 0) | 1.0642 | 1.0642 | 2.3114 | 2.3117 | 2.3600 |
| (0.375, −0.167, 0.25) | 1.0642 | 1.0642 | 2.3115 | 2.3117 | 2.3601 |
| (0.375, −0.167, 0.5) | 1.0642 | 1.0642 | 2.3115 | 2.3118 | 2.3601 |
| (0.375, −0.167, −0.25) | 1.0642 | 1.0642 | 2.3114 | 2.3117 | 2.3600 |
| (0.125, 0, 0) | 1.0641 | 1.0641 | 2.2930 | 2.2930 | 2.3663 |
| (0.125, 0, 0.25) | 1.0641 | 1.0641 | 2.2930 | 2.2931 | 2.3663 |
| (0.125, 0, 0.5) | 1.0641 | 1.0641 | 2.2931 | 2.2931 | 2.3663 |
| (0.125, 0, −0.25) | 1.0641 | 1.0641 | 2.2930 | 2.2931 | 2.3663 |
| (0.25, 0, 0) | 1.0640 | 1.0640 | 2.3002 | 2.3002 | 2.3644 |
| (0.25, 0, 0.25) | 1.0640 | 1.0640 | 2.3001 | 2.3002 | 2.3644 |
| (0.25, 0, 0.5) | 1.0640 | 1.0640 | 2.3001 | 2.3001 | 2.3643 |
| (0.25, 0, −0.25) | 1.0640 | 1.0640 | 2.3001 | 2.3002 | 2.3644 |
| (0.5, 0.167, 0) | 1.0640 | 1.0640 | 2.3145 | 2.3145 | 2.3593 |
| (0.5, 0.167, 0.25) | 1.0640 | 1.0640 | 2.3145 | 2.3145 | 2.3593 |
| (0.5, 0.167, 0.5) | 1.0640 | 1.0640 | 2.3147 | 2.3147 | 2.3593 |
| (0.5, 0.167, −0.25) | 1.0640 | 1.0640 | 2.3145 | 2.3145 | 2.3593 |
| (0.375, 0, 0) | 1.0638 | 1.0638 | 2.3071 | 2.3071 | 2.3624 |
| (0.375, 0, 0.25) | 1.0638 | 1.0638 | 2.3071 | 2.3071 | 2.3625 |
| (0.375, 0, 0.5) | 1.0638 | 1.0638 | 2.3072 | 2.3072 | 2.3625 |
| (0.375, 0, −0.25) | 1.0638 | 1.0638 | 2.3071 | 2.3071 | 2.3625 |
| (0.5, 0, 0) | 1.0637 | 1.0637 | 2.3099 | 2.3099 | 2.3616 |
| (0.5, 0, 0.25) | 1.0637 | 1.0637 | 2.3099 | 2.3099 | 2.3616 |
| (0.5, 0, 0.5) | 1.0637 | 1.0637 | 2.3100 | 2.3100 | 2.3617 |

BoltzTraP2 returned 1.0658 eV for the valence band's top and 2.2900 eV for the conduction band's bottom. Their difference is a gap of 1.224 eV, against 0.141 eV in the run that relaxed the cell, which had rVV10 and other settings, and no Hubbard term. The gap is left as it is, with no hybrid's correction.

A series can swing between its points, so 40 further k-points beside the edges were calculated and kept out of the fit:

| k | V1 calculated | V1 fitted | C1 calculated | C1 fitted |
| --- | --- | --- | --- | --- |
| (0.004, −0.012, −0.011) | 1.0642 | 1.0642 | 2.2900 | 2.2900 |
| (−0.02, −0.009, 0.028) | 1.0642 | 1.0642 | 2.2901 | 2.2901 |
| (−0.012, 0.032, −0.071) | 1.0642 | 1.0642 | 2.2902 | 2.2902 |
| (−0.051, 0.059, 0.057) | 1.0642 | 1.0642 | 2.2911 | 2.2910 |
| (0.004, −0.012, 0.239) | 1.0642 | 1.0642 | 2.2900 | 2.2900 |
| (−0.02, −0.009, 0.278) | 1.0642 | 1.0642 | 2.2901 | 2.2901 |
| (−0.012, 0.032, 0.179) | 1.0642 | 1.0642 | 2.2902 | 2.2902 |
| (−0.051, 0.059, 0.307) | 1.0642 | 1.0642 | 2.2910 | 2.2911 |
| (0.004, −0.012, 0.489) | 1.0642 | 1.0642 | 2.2901 | 2.2901 |
| (−0.02, −0.009, −0.472) | 1.0642 | 1.0642 | 2.2902 | 2.2902 |
| (−0.012, 0.032, 0.429) | 1.0642 | 1.0642 | 2.2903 | 2.2903 |
| (−0.051, 0.059, −0.443) | 1.0642 | 1.0642 | 2.2911 | 2.2911 |
| (0.004, 0.322, −0.011) | 1.0654 | 1.0653 | 2.3011 | 2.3011 |
| (−0.02, 0.325, 0.028) | 1.0654 | 1.0654 | 2.3014 | 2.3013 |
| (−0.012, 0.365, −0.071) | 1.0656 | 1.0655 | 2.3029 | 2.3029 |
| (−0.051, 0.392, 0.057) | 1.0657 | 1.0656 | 2.3043 | 2.3043 |
| (0.004, 0.322, 0.239) | 1.0654 | 1.0653 | 2.3011 | 2.3011 |
| (−0.02, 0.325, 0.278) | 1.0654 | 1.0654 | 2.3013 | 2.3013 |
| (−0.012, 0.365, 0.179) | 1.0656 | 1.0655 | 2.3028 | 2.3028 |
| (−0.051, 0.392, 0.307) | 1.0657 | 1.0656 | 2.3043 | 2.3043 |
| (0.004, 0.322, 0.489) | 1.0654 | 1.0653 | 2.3012 | 2.3012 |
| (−0.02, 0.325, −0.472) | 1.0654 | 1.0654 | 2.3014 | 2.3014 |
| (−0.012, 0.365, 0.429) | 1.0656 | 1.0655 | 2.3030 | 2.3029 |
| (−0.051, 0.392, −0.443) | 1.0656 | 1.0656 | 2.3044 | 2.3044 |
| (0.004, 0.322, −0.261) | 1.0654 | 1.0653 | 2.3011 | 2.3011 |
| (−0.02, 0.325, −0.222) | 1.0654 | 1.0654 | 2.3013 | 2.3013 |
| (−0.012, 0.365, −0.321) | 1.0656 | 1.0655 | 2.3029 | 2.3029 |
| (−0.051, 0.392, −0.193) | 1.0656 | 1.0656 | 2.3043 | 2.3043 |
| (0.004, 0.488, −0.011) | 1.0658 | 1.0658 | 2.3055 | 2.3055 |
| (−0.02, 0.491, 0.028) | 1.0658 | 1.0658 | 2.3055 | 2.3056 |
| (−0.012, −0.468, −0.071) | 1.0658 | 1.0658 | 2.3053 | 2.3053 |
| (−0.051, −0.441, 0.057) | 1.0658 | 1.0658 | 2.3055 | 2.3055 |
| (0.129, −0.012, −0.011) | 1.0641 | 1.0641 | 2.2932 | 2.2932 |
| (0.105, −0.009, 0.028) | 1.0641 | 1.0641 | 2.2922 | 2.2922 |
| (0.113, 0.032, −0.071) | 1.0642 | 1.0641 | 2.2926 | 2.2926 |
| (0.074, 0.059, 0.057) | 1.0642 | 1.0642 | 2.2916 | 2.2916 |
| (0.129, −0.012, 0.239) | 1.0641 | 1.0641 | 2.2932 | 2.2932 |
| (0.105, −0.009, 0.278) | 1.0641 | 1.0641 | 2.2922 | 2.2922 |
| (0.113, 0.032, 0.179) | 1.0642 | 1.0641 | 2.2926 | 2.2927 |
| (0.074, 0.059, 0.307) | 1.0642 | 1.0642 | 2.2916 | 2.2917 |

Over all the bands, weighted by how near each level is to its edge, the root mean square miss is 0.1 meV. The series doesn't overshoot the calculated edges.

### Valleys and band edges

A valley is a minimum of a band's distance from the gap. Minima with a barrier of under 15 meV between them count as one valley, which is placed at a point of symmetry if it holds one, and its depth is that of its lowest point. These lie within 0.3 eV of their edge. Copies are those that symmetry makes, less any that are joined in that way, and more copies or bands hold more carriers at the same energy. Each band here holds one electron to a cell, since the two spins are counted apart.

| Carriers | k | Depth (eV) | Copies | Bands |
| --- | --- | --- | --- | --- |
| holes | (0, 0.5, 0) | 0.000 | 1 | 2 |
| electrons | (0, 0, 0) | 0.000 | 1 | 2 |
| electrons | (0.5, 0.5, 0.5) | 0.063 | 1 | 2 |

The highest valence band is 0.00 eV wide among the calculated points, and the lowest conduction band 0.04 eV.

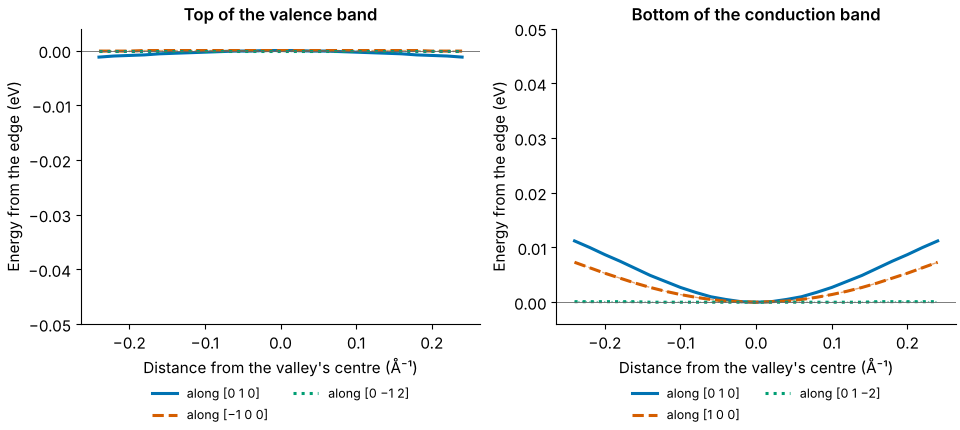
The interpolated bands of CeV3SbF20 (S6) near each edge, in r²SCAN+U, along the three principal axes of that side's conductivity. Thick lines are the band at the edge, and thin ones any of the next three that come into view. The two panels have their own scales.

The band at the holes' edge, in eV from that edge, through k = (0, 0.5, 0):

| Distance (Å⁻¹) | Along [0 1 0] | Along [−1 0 0] | Along [0 −1 2] |
| --- | --- | --- | --- |
| −0.24 | −0.0012 | −0.0001 | 0.0000 |
| −0.22 | −0.0010 | −0.0001 | 0.0000 |
| −0.20 | −0.0009 | −0.0001 | 0.0000 |
| −0.18 | −0.0008 | 0.0000 | 0.0000 |
| −0.16 | −0.0006 | 0.0000 | 0.0000 |
| −0.14 | −0.0005 | 0.0000 | 0.0000 |
| −0.12 | −0.0004 | 0.0000 | 0.0000 |
| −0.10 | −0.0003 | 0.0000 | 0.0000 |
| −0.08 | −0.0002 | 0.0000 | 0.0000 |
| −0.06 | −0.0001 | 0.0000 | 0.0000 |
| −0.04 | −0.0001 | 0.0000 | 0.0000 |
| −0.02 | 0.0000 | 0.0000 | 0.0000 |
| 0.00 | 0.0000 | 0.0000 | 0.0000 |
| 0.02 | 0.0000 | 0.0000 | 0.0000 |
| 0.04 | −0.0001 | 0.0000 | 0.0000 |
| 0.06 | −0.0001 | 0.0000 | 0.0000 |
| 0.08 | −0.0002 | 0.0000 | 0.0000 |
| 0.10 | −0.0003 | 0.0000 | 0.0000 |
| 0.12 | −0.0004 | 0.0000 | 0.0000 |
| 0.14 | −0.0005 | 0.0000 | 0.0000 |
| 0.16 | −0.0006 | 0.0000 | 0.0000 |
| 0.18 | −0.0008 | 0.0000 | 0.0000 |
| 0.20 | −0.0009 | −0.0001 | 0.0000 |
| 0.22 | −0.0010 | −0.0001 | 0.0000 |
| 0.24 | −0.0012 | −0.0001 | 0.0000 |

Its rise is its mean move away from the gap at ±0.04 Å⁻¹, and a parabola has m/mₑ = 3.81 eV Å² × k² over that rise. These masses are the fitted series' at this one point, and the next section's average over all the warm carriers.

| Along | Rise (meV) | Mass (mₑ) |
| --- | --- | --- |
| [0 1 0] | 0.10 | flat |
| [−1 0 0] | 0.00 | flat |
| [0 −1 2] | 0.00 | flat |

The band at the electrons' edge, in eV from that edge, through k = (0, 0, 0):

| Distance (Å⁻¹) | Along [0 1 0] | Along [1 0 0] | Along [0 1 −2] |
| --- | --- | --- | --- |
| −0.24 | 0.0112 | 0.0073 | 0.0001 |
| −0.22 | 0.0100 | 0.0063 | 0.0001 |
| −0.20 | 0.0087 | 0.0053 | 0.0001 |
| −0.18 | 0.0075 | 0.0044 | 0.0001 |
| −0.16 | 0.0062 | 0.0035 | 0.0001 |
| −0.14 | 0.0049 | 0.0027 | 0.0000 |
| −0.12 | 0.0038 | 0.0020 | 0.0000 |
| −0.10 | 0.0027 | 0.0014 | 0.0000 |
| −0.08 | 0.0018 | 0.0009 | 0.0000 |
| −0.06 | 0.0010 | 0.0005 | 0.0000 |
| −0.04 | 0.0005 | 0.0002 | 0.0000 |
| −0.02 | 0.0001 | 0.0001 | 0.0000 |
| 0.00 | 0.0000 | 0.0000 | 0.0000 |
| 0.02 | 0.0001 | 0.0001 | 0.0000 |
| 0.04 | 0.0005 | 0.0002 | 0.0000 |
| 0.06 | 0.0010 | 0.0005 | 0.0000 |
| 0.08 | 0.0018 | 0.0009 | 0.0000 |
| 0.10 | 0.0027 | 0.0014 | 0.0000 |
| 0.12 | 0.0038 | 0.0020 | 0.0000 |
| 0.14 | 0.0049 | 0.0027 | 0.0000 |
| 0.16 | 0.0062 | 0.0035 | 0.0001 |
| 0.18 | 0.0075 | 0.0044 | 0.0001 |
| 0.20 | 0.0087 | 0.0053 | 0.0001 |
| 0.22 | 0.0100 | 0.0063 | 0.0001 |
| 0.24 | 0.0112 | 0.0073 | 0.0001 |

Its rises and masses are found in the same way.

| Along | Rise (meV) | Mass (mₑ) |
| --- | --- | --- |
| [0 1 0] | 0.50 | 12 |
| [1 0 0] | 0.20 | flat |
| [0 1 −2] | 0.00 | flat |

### Effective masses

The mass that counts for conduction averages over every valley and band that the carriers occupy. With one time τ between collisions, σ = ne²τ/m, so the calculated σ/τ and n give the tensor 1/m without any knowledge of τ.

For holes at 300 K, BoltzTraP2 returned these densities and conductivities, with σ/τ in 10¹⁶ S/(m s):

| Fermi level into the band (eV) | Holes per cm³ | xx | xy | xz | yy | yz | zz |
| --- | --- | --- | --- | --- | --- | --- | --- |
| −0.320 | 1.19×10¹⁶ | 0.0000 | 0.0000 | 0.0000 | 0.0000 | 0.0000 | 0.0000 |
| −0.300 | 2.58×10¹⁶ | 0.0000 | 0.0000 | 0.0000 | 0.0000 | 0.0000 | 0.0000 |
| −0.280 | 5.59×10¹⁶ | 0.0000 | 0.0000 | 0.0000 | 0.0000 | 0.0000 | 0.0000 |
| −0.260 | 1.21×10¹⁷ | 0.0000 | 0.0000 | 0.0000 | 0.0000 | 0.0000 | 0.0000 |
| −0.240 | 2.63×10¹⁷ | 0.0001 | 0.0000 | 0.0000 | 0.0000 | 0.0000 | 0.0000 |
| −0.220 | 5.69×10¹⁷ | 0.0002 | 0.0000 | 0.0000 | 0.0000 | 0.0000 | 0.0000 |
| −0.200 | 1.23×10¹⁸ | 0.0004 | 0.0000 | 0.0000 | 0.0000 | 0.0000 | 0.0000 |
| −0.180 | 2.67×10¹⁸ | 0.0008 | 0.0000 | 0.0000 | 0.0001 | 0.0000 | 0.0000 |
| −0.160 | 5.79×10¹⁸ | 0.0018 | 0.0000 | 0.0000 | 0.0001 | 0.0000 | 0.0000 |
| −0.140 | 1.25×10¹⁹ | 0.0039 | 0.0000 | 0.0000 | 0.0003 | 0.0000 | 0.0000 |
| −0.120 | 2.70×10¹⁹ | 0.0085 | 0.0000 | 0.0000 | 0.0006 | 0.0000 | 0.0000 |
| −0.100 | 5.79×10¹⁹ | 0.0180 | 0.0000 | 0.0000 | 0.0012 | 0.0000 | 0.0000 |

Between those rows, the 1.0×10¹⁷ holes per cm³ of a net doping of 10¹⁷ have this σ/τ, in the same unit:

```
    0.000032     0.000000     0.000000
    0.000000     0.000002     0.000000
    0.000000     0.000000     0.000000
```

Dividing by ne²/mₑ = 0.2818, also in that unit, gives 1/m in 1/mₑ:

```
    0.00011     0.00000     0.00000
    0.00000     0.00001     0.00000
    0.00000     0.00000     0.00000
```

Its principal masses are over 30 along [0 −1 0], over 30 along [−1 0 0] and over 30 along [0 1 −2]. The conductivity mass of grains side by side is their harmonic mean, 25000 mₑ, which says only that the band is flat and its carriers are localised. The Fermi level lies 0.265 eV from the edge, inside the gap, where one parabolic band of free electrons would hold 8.88×10¹⁴ per cm³. The density-of-states mass is therefore (1.00×10¹⁷/8.88×10¹⁴)^(2/3) = 23.3 mₑ.

With four different tenths of the k-points left out of the fit, though never the two at the edges, the conductivity mass is 24970, 25000, 24990 and 25020. Its largest change, 80 mₑ, is taken as the error from the sampling.

For electrons at 300 K, BoltzTraP2 returned these densities and conductivities, with σ/τ in 10¹⁶ S/(m s):

| Fermi level into the band (eV) | Electrons per cm³ | xx | xy | xz | yy | yz | zz |
| --- | --- | --- | --- | --- | --- | --- | --- |
| −0.304 | 1.34×10¹⁶ | 0.0004 | 0.0000 | 0.0000 | 0.0003 | 0.0000 | 0.0000 |
| −0.284 | 2.91×10¹⁶ | 0.0009 | 0.0000 | 0.0000 | 0.0006 | 0.0000 | 0.0000 |
| −0.264 | 6.31×10¹⁶ | 0.0020 | 0.0000 | 0.0000 | 0.0013 | 0.0000 | 0.0000 |
| −0.244 | 1.37×10¹⁷ | 0.0044 | 0.0000 | 0.0000 | 0.0028 | 0.0000 | 0.0000 |
| −0.224 | 2.96×10¹⁷ | 0.0095 | 0.0000 | 0.0000 | 0.0060 | 0.0000 | 0.0000 |
| −0.204 | 6.42×10¹⁷ | 0.0205 | 0.0000 | 0.0000 | 0.0130 | 0.0000 | 0.0000 |
| −0.184 | 1.39×10¹⁸ | 0.0445 | 0.0000 | 0.0000 | 0.0281 | 0.0000 | 0.0000 |
| −0.164 | 3.02×10¹⁸ | 0.0964 | 0.0000 | 0.0000 | 0.0608 | 0.0000 | 0.0000 |
| −0.144 | 6.53×10¹⁸ | 0.2085 | 0.0000 | 0.0000 | 0.1315 | 0.0000 | 0.0000 |
| −0.124 | 1.41×10¹⁹ | 0.4498 | 0.0000 | 0.0000 | 0.2836 | 0.0000 | 0.0001 |
| −0.104 | 3.04×10¹⁹ | 0.9650 | 0.0000 | 0.0000 | 0.6085 | 0.0000 | 0.0002 |
| −0.084 | 6.53×10¹⁹ | 2.0462 | 0.0000 | 0.0000 | 1.2902 | 0.0000 | 0.0004 |

Between those rows, the 1.0×10¹⁷ electrons per cm³ of a net doping of 10¹⁷ have this σ/τ, in the same unit:

```
    0.003200     0.000000     0.000000
    0.000000     0.002018     0.000000
    0.000000     0.000000     0.000001
```

Dividing by ne²/mₑ = 0.2818, also in that unit, gives 1/m in 1/mₑ:

```
    0.01136     0.00000     0.00000
    0.00000     0.00716     0.00000
    0.00000     0.00000     0.00000
```

Its principal masses are over 30 along [0 −1 0], over 30 along [−1 0 0] and over 30 along [0 1 −2]. The conductivity mass of grains side by side is their harmonic mean, 162 mₑ, which says only that the band is flat and its carriers are localised. The Fermi level lies 0.252 eV from the edge, inside the gap, where one parabolic band of free electrons would hold 1.45×10¹⁵ per cm³. The density-of-states mass is therefore (1.00×10¹⁷/1.45×10¹⁵)^(2/3) = 16.8 mₑ.

With four different tenths of the k-points left out of the fit, though never the two at the edges, the conductivity mass is 162.0, 162.0, 162.1 and 161.9. Its largest change, 0.15 mₑ, is taken as the error from the sampling. BoltzTraP2's four fits and sums, for both carriers, took 13 s on 4 CPUs (AMD EPYC).

Hotter carriers reach further from the edge, where a band is no longer a parabola and other valleys begin:

| Carriers | T (K) | Lightest | Middle | Heaviest | Conductivity mass | Density-of-states mass |
| --- | --- | --- | --- | --- | --- | --- |
| holes | 300 | over 30 | over 30 | over 30 | over 30 | 23.3 |
| holes | 600 | over 30 | over 30 | over 30 | over 30 | 11.8 |
| holes | 900 | over 30 | over 30 | over 30 | over 30 | 7.92 |
| electrons | 300 | over 30 | over 30 | over 30 | over 30 | 16.8 |
| electrons | 600 | over 30 | over 30 | over 30 | over 30 | 11.7 |
| electrons | 900 | over 30 | over 30 | over 30 | over 30 | 9.01 |

### The undoped crystal

A band holds carriers as N = 2(m kT/2πħ²)^(3/2) levels at its edge would, with m the density-of-states mass above. Heat then excites nᵢ = √(N_c N_v) exp(−E_g/2kT) of each kind. The gap is 1.224 eV, as these bands have it, and is kept at its value for atoms at rest.

| T (K) | N_c (per cm³) | N_v (per cm³) | E_g/2kT | nᵢ (per cm³) | Fermi level above the valence top (eV) |
| --- | --- | --- | --- | --- | --- |
| 300 | 1.73×10²¹ | 2.83×10²¹ | 23.68 | 1.15×10¹¹ | 0.618 |
| 600 | 2.84×10²¹ | 2.88×10²¹ | 11.84 | 2.07×10¹⁶ | 0.612 |
| 900 | 3.52×10²¹ | 2.90×10²¹ | 7.89 | 1.20×10¹⁸ | 0.605 |

### Limits

A mass's error bar is its largest change when a tenth of the k-points is left out of the fit. That covers the sampling alone, and not the functional or the model. Spin–orbit coupling is left out of S6, though heavy elements make up much of a band edge in the run that relaxed the cell, so that side's mass is uncertain. Spin–orbit coupling is left out, though it's strong in the open f shell of Ce. So the moments are of spin alone, and wherever f states carry the current these values may be off by far more than their error bars. Any open shell's filling is the one in which the run settled, and wasn't compared with others. No Boltzmann mobility is given. Moments that heat has disordered would scatter the carriers and change their bands, which this calculation leaves out. Whether the crystal can be doped is a question for its defects.

## Thermoelectric transport in CeV3SbF20 (S6)

The bands are VASP's, in r²SCAN, with a Hubbard U where the polymorph has one.

The values are those of state S6, which stands for the polymorph. The bands, and any rates of scattering, are those of the calculation of the carriers.

### From the bands alone

The Seebeck coefficient S is the mean entropy that a carrier takes with it, over its charge. It depends on how the time between collisions changes with energy, and not on its size, so with few carriers, all of one kind, the bands nearly settle it. Rigid bands are filled to each doping. Two simple models show how much it hangs on the scattering: one time for all carriers, and a rate in proportion to the density of states, as sound waves give. σ/τ is the conductivity for each second of that one time. A mean S is tr(σS)/tr σ, in which each direction counts by its conductivity, so off-diagonal terms can put it outside the three entries shown. The second model's rate can turn the sign of S, which is that model's doing and no prediction. Where heat excites about as many carriers as the doping gives, electrons and holes cancel in S, which then hangs on the gap and on the ratio of their times.

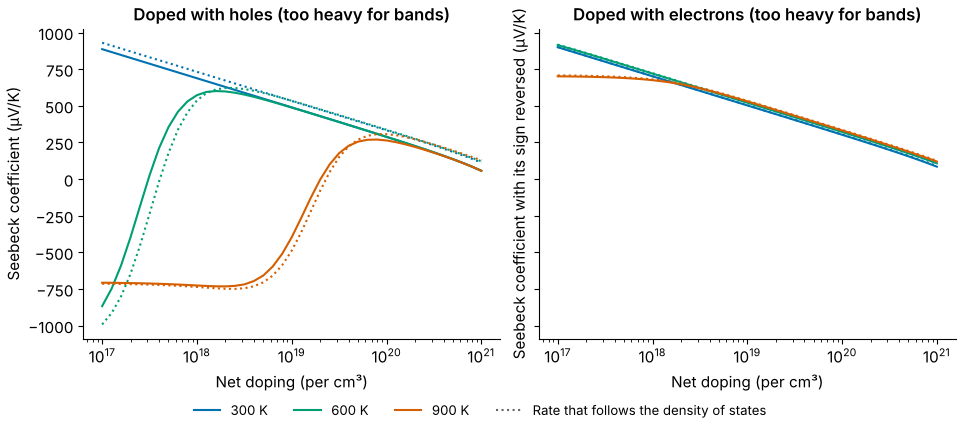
The Seebeck coefficient of CeV3SbF20 (S6) from its bands alone, for grains side by side. Solid lines give every carrier the same time between collisions, and dotted ones a rate of scattering in proportion to the density of states. Where the carriers are too heavy for bands, the values are only formal.

With holes, which are too heavy for band transport, so that these are formal values, BoltzTraP2's sums give the following, with S in μV/K:

| T (K) | Net doping per cm³ | Fermi level into the band (eV) | S xx | S yy | S zz | Mean S | Mean S in the second model | σ/τ (S/(m s)) |
| --- | --- | --- | --- | --- | --- | --- | --- | --- |
| 300 | 10¹⁷ | −0.265 | +887 | +886 | +887 | +887 | +931 | 1.13×10¹¹ |
| 300 | 3×10¹⁷ | −0.237 | +792 | +792 | +793 | +792 | +836 | 3.38×10¹¹ |
| 300 | 10¹⁸ | −0.205 | +688 | +688 | +689 | +688 | +732 | 1.12×10¹² |
| 300 | 3×10¹⁸ | −0.177 | +593 | +593 | +594 | +593 | +637 | 3.37×10¹² |
| 300 | 10¹⁹ | −0.146 | +490 | +489 | +490 | +490 | +533 | 1.12×10¹³ |
| 300 | 3×10¹⁹ | −0.117 | +394 | +394 | +395 | +394 | +438 | 3.34×10¹³ |
| 300 | 10²⁰ | −0.085 | +288 | +288 | +289 | +288 | +333 | 1.09×10¹⁴ |
| 300 | 3×10²⁰ | −0.055 | +187 | +187 | +188 | +187 | +234 | 3.03×10¹⁴ |
| 300 | 10²¹ | −0.016 | +57 | +56 | +57 | +57 | +114 | 7.38×10¹⁴ |
| 600 | 10¹⁷ | −0.529 | −734 | −1132 | −1198 | −867 | −992 | 3.74×10¹¹ |
| 600 | 3×10¹⁷ | −0.474 | +174 | −866 | −1225 | −22 | −287 | 2.79×10¹¹ |
| 600 | 10¹⁸ | −0.412 | +611 | +135 | −813 | +573 | +536 | 5.96×10¹¹ |
| 600 | 3×10¹⁸ | −0.355 | +585 | +512 | +129 | +580 | +616 | 1.70×10¹² |
| 600 | 10¹⁹ | −0.293 | +489 | +482 | +438 | +488 | +535 | 5.61×10¹² |
| 600 | 3×10¹⁹ | −0.236 | +394 | +393 | +389 | +394 | +442 | 1.67×10¹³ |
| 600 | 10²⁰ | −0.172 | +288 | +288 | +288 | +288 | +337 | 5.43×10¹³ |
| 600 | 3×10²⁰ | −0.111 | +187 | +187 | +188 | +187 | +239 | 1.51×10¹⁴ |
| 600 | 10²¹ | −0.033 | +57 | +57 | +57 | +57 | +121 | 3.71×10¹⁴ |
| 900 | 10¹⁷ | −0.601 | −701 | −717 | −729 | −707 | −714 | 5.49×10¹³ |
| 900 | 3×10¹⁷ | −0.595 | −705 | −723 | −736 | −712 | −719 | 5.06×10¹³ |
| 900 | 10¹⁸ | −0.573 | −713 | −746 | −760 | −726 | −736 | 3.85×10¹³ |
| 900 | 3×10¹⁸ | −0.523 | −681 | −791 | −814 | −721 | −746 | 2.11×10¹³ |
| 900 | 10¹⁹ | −0.439 | −257 | −782 | −893 | −397 | −488 | 1.05×10¹³ |
| 900 | 3×10¹⁹ | −0.354 | +231 | −374 | −867 | +161 | +129 | 1.34×10¹³ |
| 900 | 10²⁰ | −0.259 | +272 | +149 | −346 | +264 | +307 | 3.69×10¹³ |
| 900 | 3×10²⁰ | −0.168 | +186 | +170 | +69 | +185 | +240 | 1.01×10¹⁴ |
| 900 | 10²¹ | −0.050 | +57 | +56 | +46 | +57 | +128 | 2.47×10¹⁴ |

With four different tenths of the k-points left out of the fit, the mean S at 300 K and 10¹⁹ holes per cm³ is +489.5, +489.5, +489.5 and +489.5.

With electrons, which are too heavy for band transport, so that these are formal values, BoltzTraP2's sums give the following, with S in μV/K:

| T (K) | Net doping per cm³ | Fermi level into the band (eV) | S xx | S yy | S zz | Mean S | Mean S in the second model | σ/τ (S/(m s)) |
| --- | --- | --- | --- | --- | --- | --- | --- | --- |
| 300 | 10¹⁷ | −0.252 | −900 | −899 | −916 | −900 | −901 | 1.74×10¹³ |
| 300 | 3×10¹⁷ | −0.224 | −806 | −805 | −821 | −805 | −807 | 5.22×10¹³ |
| 300 | 10¹⁸ | −0.193 | −702 | −701 | −717 | −702 | −703 | 1.74×10¹⁴ |
| 300 | 3×10¹⁸ | −0.164 | −607 | −606 | −622 | −607 | −608 | 5.21×10¹⁴ |
| 300 | 10¹⁹ | −0.133 | −503 | −502 | −519 | −503 | −504 | 1.73×10¹⁵ |
| 300 | 3×10¹⁹ | −0.105 | −408 | −407 | −424 | −408 | −409 | 5.17×10¹⁵ |
| 300 | 10²⁰ | −0.073 | −303 | −302 | −319 | −303 | −304 | 1.68×10¹⁶ |
| 300 | 3×10²⁰ | −0.043 | −205 | −203 | −222 | −204 | −206 | 4.72×10¹⁶ |
| 300 | 10²¹ | −0.005 | −86 | −83 | −107 | −85 | −90 | 1.21×10¹⁷ |
| 600 | 10¹⁷ | −0.528 | −915 | −914 | −928 | −914 | −917 | 7.98×10¹² |
| 600 | 3×10¹⁷ | −0.473 | −824 | −822 | −837 | −823 | −826 | 2.31×10¹³ |
| 600 | 10¹⁸ | −0.411 | −721 | −719 | −733 | −720 | −723 | 7.67×10¹³ |
| 600 | 3×10¹⁸ | −0.354 | −626 | −624 | −639 | −625 | −628 | 2.30×10¹⁴ |
| 600 | 10¹⁹ | −0.292 | −522 | −521 | −535 | −522 | −524 | 7.65×10¹⁴ |
| 600 | 3×10¹⁹ | −0.235 | −427 | −426 | −440 | −427 | −429 | 2.28×10¹⁵ |
| 600 | 10²⁰ | −0.172 | −322 | −321 | −335 | −322 | −325 | 7.46×10¹⁵ |
| 600 | 3×10²⁰ | −0.113 | −224 | −223 | −238 | −224 | −227 | 2.12×10¹⁶ |
| 600 | 10²¹ | −0.042 | −108 | −106 | −123 | −108 | −111 | 5.71×10¹⁶ |
| 900 | 10¹⁷ | −0.616 | −696 | −710 | −722 | −701 | −708 | 5.96×10¹³ |
| 900 | 3×10¹⁷ | −0.610 | −691 | −703 | −715 | −696 | −702 | 6.47×10¹³ |
| 900 | 10¹⁸ | −0.588 | −673 | −679 | −690 | −675 | −680 | 8.56×10¹³ |
| 900 | 3×10¹⁸ | −0.538 | −622 | −624 | −635 | −623 | −627 | 1.62×10¹⁴ |
| 900 | 10¹⁹ | −0.454 | −530 | −531 | −541 | −531 | −535 | 4.81×10¹⁴ |
| 900 | 3×10¹⁹ | −0.369 | −437 | −437 | −447 | −437 | −441 | 1.42×10¹⁵ |
| 900 | 10²⁰ | −0.275 | −332 | −332 | −343 | −332 | −336 | 4.64×10¹⁵ |
| 900 | 3×10²⁰ | −0.187 | −235 | −235 | −245 | −235 | −239 | 1.32×10¹⁶ |
| 900 | 10²¹ | −0.082 | −120 | −120 | −131 | −120 | −125 | 3.66×10¹⁶ |

With four different tenths of the k-points left out of the fit, the mean S at 300 K and 10¹⁹ electrons per cm³ is −502.9, −502.9, −503.0 and −502.9.

### Limits

The error bar on a Seebeck coefficient from the bands alone is its largest change when a tenth of the k-points is left out of the fit. That covers the sampling alone, and not the functional or the model. Spin–orbit coupling is left out of S6, though heavy elements make up much of a band edge in the run that relaxed the cell, so that side's mass is uncertain. U − J is 3.7 eV on V d, as fixed by matching HSE06's gap in this compound; 3.5 eV on Ce f, as fixed by matching HSE06's moment in this compound. The moments were started opposed, as in the lowest of the calculated orders, and the cell ended with 0.0 μB. That state is kept at every temperature. Spin–orbit coupling is left out, though it's strong in the open f shell of Ce. So the moments are of spin alone, and wherever f states carry the current these values may be off by far more than their error bars. Any open shell's filling is the one in which the run settled, and wasn't compared with others. No power factor is given. Moments that heat has disordered would scatter the carriers and change their bands, which this calculation leaves out. The holes are so heavy that they may hop, and the Seebeck coefficient of a band then doesn't apply. The electrons are so heavy that they may hop, and the Seebeck coefficient of a band then doesn't apply. The bands are taken as rigid, and as they are at 0 K. Whether the crystal can be doped so far, or survives these temperatures, isn't decided here.
